# Simulated properties of Fe3Si4Se12F, polymorph S2 (part 2 of 2)

The nominal charges in Fe3Si4Se12F are Fe +3, Si +4, Se -2 and F -1. A structure search gave the polymorphs and their orderings their names. “The learned potential” is the interatomic potential of that search. Our DFT code, like VASP, is a plane-wave DFT code. These logs supplement a report on the compound, whose other calculations supply the inputs that aren't derived here.

S2, an ordered state, as partly relaxed in r²SCAN+rVV10 with no U, in fractional coordinates:
P1; a 3.499, b 12.121, c 23.018, α 77.2, β 89.9, γ 90.0
Fe 0.125 0.173 0.615
Fe 0.126 0.252 0.363
Fe 0.626 0.217 0.512
Fe 0.123 0.671 0.619
Fe 0.124 0.751 0.365
Fe 0.623 0.713 0.515
Si 0.122 0.803 0.962
Si 0.623 0.640 0.756
Si 0.121 0.374 0.072
Si 0.626 0.050 0.292
Si 0.122 0.304 0.957
Si 0.623 0.121 0.759
Si 0.120 0.872 0.076
Si 0.625 0.551 0.291
Se 0.121 0.979 0.981
Se 0.623 0.810 0.594
Se 0.126 0.131 0.232
Se 0.123 0.761 0.756
Se 0.626 0.094 0.383
Se 0.624 0.050 0.676
Se 0.621 0.407 0.130
Se 0.123 0.825 0.454
Se 0.622 0.771 0.904
Se 0.126 0.078 0.534
Se 0.625 0.861 0.298
Se 0.121 0.198 0.053
Se 0.123 0.056 0.820
Se 0.122 0.481 0.977
Se 0.625 0.313 0.592
Se 0.125 0.632 0.232
Se 0.624 0.594 0.383
Se 0.623 0.547 0.681
Se 0.620 0.906 0.134
Se 0.126 0.330 0.452
Se 0.622 0.270 0.900
Se 0.123 0.574 0.537
Se 0.626 0.362 0.296
Se 0.121 0.696 0.057
F 0.623 0.255 0.741
F 0.625 0.546 0.817
Fe has 5 Se at 2.38–2.55 Å; Si has 4 Se/F at 1.59–2.30 Å.
By those neighbours, the Fe polyhedra share corners and edges with one another and form chains; the Si polyhedra share corners and edges with one another and form chains. All the bonds between cations and anions together form chains and sheets.

A calculation below may use another cell or other axes, or relax the structure again.

## Valence photoemission of Fe3Si4Se12F, polymorph S2

An X-ray ejects a valence electron from close to a nucleus, where its orbital is much as in the free atom. So the spectrum is the density of filled states, with each element's s, p, d and f parts weighted by that atomic shell's cross-section: I(E) = Σ (σ/s) × D(E), with s the share that is explained below. The weights fall at different rates as the photons harden, so two photon energies tell the orbitals apart.

The states are from r²SCAN, at a cutoff of 500 eV, on the structure that r²SCAN+rVV10 relaxed, and are repeated in LAK, a meta-GGA of another design, for an error bar. Their energies are Kohn–Sham levels, which put localised bands at too small a binding energy. Spin–orbit splitting, satellites, lifetimes and the angle of emission are left out. Spectra are broadened to 0.6 eV at half height.

A cross-section is for a whole electron, while D(E) counts only the part of each state that lies inside the atoms' spheres. So each cross-section is divided by the share of the free atom's orbital that lies inside the same sphere. That is rough where the share is small, as for a cation's empty outer shells.

Nothing bound by more than 34 eV is shown.

Polymorph S2 has the space group P1 and 40 atoms in its cell. Taken as metals: Fe3Si4Se12F. Within 0.1 Å S2 has the symmetry Pm, so small splittings between sites which that makes alike may be left over from the relaxation.

Spins in S2 are collinear and opposed, the lowest order found in this cell; in Fe2SiSe4 are parallel (ferromagnetic), as relaxed, which need not be the lowest order. The atoms of S2 stay where they were relaxed with parallel spins, and ± leaves out relaxing them again. No phase here has a Hubbard U.

For reference, SiSe2, Fe2SiSe4, FeSe2 and SiF4 are relaxed in the same way and put through the same calculation. They made up the lowest mixture of competing phases at 0 K in the learned potential of the structure search. DFT may favour another mixture, so a sample that split could hold other phases, with other spectra.

The cross-sections are calculated for free atoms in their ground configurations, in the Hartree–Fock–Slater model, without relativity. For each electron of a shell l they are σ = (4π²αω/3)[l R(l − 1)² + (l + 1) R(l + 1)²]/(2l + 1), with R the radial dipole integral to the continuum. Each orbital is given the cross-section of the element's outermost shell of that kind. Where the filled s or p shell beneath is in the valence too, states within 6 eV of that deep band's peak are given the deep shell's cross-section instead. A d or f part with no such shell in the valence is mostly the neighbours' tails, and gets no weight.

| Shell | Level in the free atom (eV) | Barns per electron at 1.5 keV | Barns per electron at 6 keV | Radius set for the sphere (Å) | Share inside it |
| --- | --- | --- | --- | --- | --- |
| F 2s | -35.9 | 1400 | 29.8 | 0.85 | 0.908 |
| F 2p | -17.0 | 126 | 0.679 | 0.85 | 0.846 |
| Si 3s | -13.6 | 538 | 16.4 | 1.11 | 0.571 |
| Si 3p | -6.5 | 92.5 | 0.771 | 1.11 | 0.358 |
| Fe 4s | -7.4 | 330 | 16.4 | 1.32 | 0.387 |
| Fe 4p | -3.6 | 87.4 | 1.55 | 1.32 | 0.124 |
| Fe 3d | -13.1 | 379 | 1.48 | 1.32 | 0.974 |
| Se 4s | -20.4 | 1070 | 63.6 | 1.2 | 0.805 |
| Se 4p | -9.6 | 695 | 18 | 1.2 | 0.602 |

### Fe3Si4Se12F, polymorph S2

In r²SCAN, on a 11×3×2 mesh, the Fermi level is at 3.3156 eV. The settings and the last cycles are below, and then, as a sample of VASP's projections, those of the highest filled band of spin up at the first k-point. The atoms are 2 F, 8 Si, 6 Fe, 24 Se, in that order.

```
ENCUT = 500
ISMEAR = 0
SIGMA = 0.1
ISPIN = 2
METAGGA = R2SCAN
LORBIT = 1
RWIGS = 0.85 1.11 1.32 1.2

       N       E                     dE             d eps       ncg     rms          rms(c)
DAV:  29    -0.536781102405E+03   -0.17118E-04   -0.86307E-04 30630   0.274E-01    0.352E-02
DAV:  30    -0.536781132747E+03   -0.30342E-04   -0.22466E-04 24315   0.153E-01
   1 F= -.53678113E+03 E0= -.53676105E+03  d E =-.401651E-01  mag=    -0.0405

band   140 # energy    3.31470142 # occ.  0.50480303
ion      s     py     pz     px    dxy    dyz    dz2    dxz  x2-y2  fy3x2   fxyz   fyz2    fz3   fxz2   fzx2    fx3    tot
    1  0.000  0.000  0.000  0.000  0.000  0.000  0.000  0.000  0.000  0.000  0.000  0.000  0.000  0.000  0.000  0.000  0.000
    2  0.000  0.000  0.000  0.000  0.000  0.000  0.000  0.000  0.000  0.000  0.000  0.000  0.000  0.000  0.000  0.000  0.000
    3  0.000  0.000  0.000  0.000  0.000  0.000  0.000  0.000  0.000  0.000  0.000  0.000  0.000  0.000  0.000  0.000  0.000
    4  0.000  0.000  0.000  0.000  0.000  0.000  0.000  0.000  0.000  0.000  0.000  0.000  0.000  0.000  0.000  0.000  0.000
    5  0.000  0.000  0.000  0.000  0.000  0.000  0.000  0.000  0.000  0.000  0.000  0.000  0.000  0.000  0.000  0.000  0.000
    6  0.000  0.000  0.000  0.001  0.001  0.000  0.000  0.001  0.000  0.000  0.000  0.000  0.000  0.000  0.000  0.000  0.003
    7  0.000  0.000  0.000  0.000  0.000  0.000  0.000  0.000  0.000  0.000  0.000  0.000  0.000  0.000  0.000  0.000  0.000
    8  0.000  0.000  0.000  0.000  0.000  0.000  0.000  0.000  0.000  0.000  0.000  0.000  0.000  0.000  0.000  0.000  0.000
    9  0.000  0.000  0.000  0.000  0.000  0.000  0.000  0.000  0.000  0.000  0.000  0.000  0.000  0.000  0.000  0.000  0.000
   10  0.000  0.000  0.000  0.000  0.001  0.000  0.000  0.000  0.000  0.000  0.000  0.000  0.000  0.000  0.000  0.000  0.001
   11  0.000  0.000  0.000  0.000  0.003  0.000  0.000  0.003  0.000  0.000  0.000  0.000  0.000  0.000  0.000  0.000  0.006
   12  0.000  0.000  0.000  0.001  0.009  0.000  0.000  0.008  0.000  0.000  0.000  0.000  0.000  0.000  0.000  0.000  0.018
   13  0.000  0.000  0.000  0.000  0.000  0.000  0.000  0.003  0.000  0.000  0.000  0.000  0.000  0.000  0.000  0.000  0.003
   14  0.000  0.000  0.000  0.003  0.035  0.000  0.000  0.098  0.000  0.000  0.000  0.000  0.000  0.000  0.000  0.000  0.136
   15  0.000  0.000  0.000  0.010  0.059  0.000  0.000  0.169  0.000  0.000  0.000  0.000  0.000  0.000  0.000  0.001  0.239
   16  0.000  0.000  0.000  0.000  0.028  0.000  0.000  0.049  0.000  0.000  0.000  0.000  0.000  0.000  0.000  0.000  0.077
   17  0.000  0.000  0.000  0.000  0.000  0.000  0.000  0.000  0.000  0.000  0.000  0.000  0.000  0.000  0.000  0.000  0.000
   18  0.000  0.000  0.000  0.011  0.000  0.000  0.000  0.000  0.000  0.000  0.000  0.000  0.000  0.000  0.000  0.000  0.011
   19  0.000  0.000  0.000  0.006  0.000  0.000  0.000  0.000  0.000  0.000  0.000  0.000  0.000  0.000  0.000  0.000  0.006
   20  0.000  0.000  0.000  0.000  0.000  0.000  0.000  0.000  0.000  0.000  0.000  0.000  0.000  0.000  0.000  0.000  0.000
   21  0.000  0.000  0.000  0.014  0.000  0.000  0.000  0.000  0.000  0.000  0.000  0.000  0.000  0.000  0.000  0.000  0.015
   22  0.000  0.000  0.000  0.011  0.000  0.000  0.000  0.000  0.000  0.000  0.000  0.000  0.000  0.000  0.000  0.000  0.011
   23  0.000  0.000  0.000  0.000  0.000  0.000  0.000  0.000  0.000  0.000  0.000  0.000  0.000  0.000  0.000  0.000  0.000
   24  0.000  0.000  0.000  0.076  0.000  0.000  0.000  0.002  0.000  0.000  0.000  0.000  0.000  0.000  0.000  0.000  0.079
   25  0.000  0.000  0.000  0.000  0.000  0.000  0.000  0.000  0.000  0.000  0.000  0.000  0.000  0.000  0.000  0.000  0.000
   26  0.000  0.000  0.000  0.000  0.000  0.000  0.000  0.000  0.000  0.000  0.000  0.000  0.000  0.000  0.000  0.000  0.000
   27  0.000  0.000  0.000  0.032  0.001  0.000  0.000  0.000  0.000  0.000  0.000  0.000  0.000  0.000  0.000  0.000  0.033
   28  0.000  0.000  0.000  0.000  0.000  0.000  0.000  0.000  0.000  0.000  0.000  0.000  0.000  0.000  0.000  0.000  0.000
   29  0.000  0.000  0.000  0.001  0.000  0.000  0.000  0.000  0.000  0.000  0.000  0.000  0.000  0.000  0.000  0.000  0.001
   30  0.000  0.000  0.000  0.000  0.000  0.000  0.000  0.000  0.000  0.000  0.000  0.000  0.000  0.000  0.000  0.000  0.000
   31  0.000  0.000  0.000  0.002  0.000  0.000  0.000  0.000  0.000  0.000  0.000  0.000  0.000  0.000  0.000  0.000  0.002
   32  0.000  0.000  0.000  0.000  0.000  0.000  0.000  0.000  0.000  0.000  0.000  0.000  0.000  0.000  0.000  0.000  0.000
   33  0.000  0.000  0.000  0.036  0.000  0.000  0.000  0.000  0.000  0.000  0.000  0.000  0.000  0.000  0.000  0.000  0.036
   34  0.000  0.000  0.000  0.008  0.000  0.000  0.000  0.000  0.000  0.000  0.000  0.000  0.000  0.000  0.000  0.000  0.008
   35  0.000  0.000  0.000  0.000  0.000  0.000  0.000  0.000  0.000  0.000  0.000  0.000  0.000  0.000  0.000  0.000  0.000
   36  0.000  0.000  0.000  0.000  0.000  0.000  0.000  0.000  0.000  0.000  0.000  0.000  0.000  0.000  0.000  0.000  0.000
   37  0.000  0.000  0.000  0.000  0.000  0.000  0.000  0.000  0.000  0.000  0.000  0.000  0.000  0.000  0.000  0.000  0.000
   38  0.000  0.000  0.000  0.037  0.000  0.000  0.000  0.001  0.000  0.000  0.000  0.000  0.000  0.000  0.000  0.000  0.038
   39  0.000  0.000  0.000  0.046  0.000  0.000  0.000  0.000  0.000  0.000  0.000  0.000  0.000  0.000  0.000  0.000  0.046
   40  0.000  0.000  0.000  0.000  0.000  0.000  0.000  0.000  0.000  0.000  0.000  0.000  0.000  0.000  0.000  0.000  0.000
tot    0.000  0.000  0.000  0.297  0.137  0.000  0.000  0.334  0.000  0.000  0.001  0.000  0.000  0.001  0.000  0.002  0.771
```

In LAK, on a 11×3×2 mesh, the Fermi level is at 3.5625 eV. The settings and the last cycles are below, and then, as a sample of VASP's projections, those of the highest filled band of spin up at the first k-point. The atoms are 2 F, 8 Si, 6 Fe, 24 Se, in that order.

```
ENCUT = 500
ISMEAR = 0
SIGMA = 0.1
ISPIN = 2
METAGGA = LAK
LORBIT = 1
RWIGS = 0.85 1.11 1.32 1.2

       N       E                     dE             d eps       ncg     rms          rms(c)
DAV:  23     0.311179757146E+03   -0.16992E-03   -0.34306E-04 30150   0.264E-01    0.532E-02
DAV:  24     0.311179776209E+03    0.19063E-04   -0.23590E-04 27570   0.171E-01
   1 F= 0.31117978E+03 E0= 0.31119343E+03  d E =-.272992E-01  mag=    -0.0187

band   143 # energy    3.55590109 # occ.  0.53739081
ion      s     py     pz     px    dxy    dyz    dz2    dxz  x2-y2  fy3x2   fxyz   fyz2    fz3   fxz2   fzx2    fx3    tot
    1  0.000  0.000  0.000  0.000  0.000  0.000  0.000  0.000  0.000  0.000  0.000  0.000  0.000  0.000  0.000  0.000  0.000
    2  0.000  0.000  0.000  0.000  0.000  0.000  0.000  0.000  0.000  0.000  0.000  0.000  0.000  0.000  0.000  0.000  0.000
    3  0.000  0.000  0.000  0.000  0.002  0.000  0.000  0.000  0.000  0.000  0.000  0.000  0.000  0.000  0.000  0.000  0.003
    4  0.000  0.000  0.000  0.000  0.000  0.000  0.000  0.000  0.000  0.000  0.000  0.000  0.000  0.000  0.000  0.000  0.000
    5  0.000  0.000  0.000  0.000  0.003  0.000  0.000  0.001  0.000  0.000  0.000  0.000  0.000  0.000  0.000  0.000  0.004
    6  0.000  0.000  0.000  0.000  0.000  0.000  0.000  0.000  0.000  0.000  0.000  0.000  0.000  0.000  0.000  0.000  0.000
    7  0.000  0.000  0.000  0.000  0.003  0.000  0.000  0.001  0.000  0.000  0.000  0.000  0.000  0.000  0.000  0.000  0.004
    8  0.000  0.000  0.000  0.000  0.000  0.000  0.000  0.000  0.000  0.000  0.000  0.000  0.000  0.000  0.000  0.000  0.000
    9  0.000  0.000  0.000  0.000  0.002  0.000  0.000  0.001  0.000  0.000  0.000  0.000  0.000  0.000  0.000  0.000  0.003
   10  0.000  0.000  0.000  0.000  0.000  0.000  0.000  0.000  0.000  0.000  0.000  0.000  0.000  0.000  0.000  0.000  0.000
   11  0.000  0.000  0.000  0.000  0.001  0.000  0.000  0.001  0.000  0.000  0.000  0.000  0.000  0.000  0.000  0.000  0.002
   12  0.000  0.000  0.000  0.000  0.000  0.000  0.000  0.000  0.000  0.000  0.000  0.000  0.000  0.000  0.000  0.000  0.000
   13  0.000  0.000  0.000  0.000  0.001  0.000  0.000  0.002  0.000  0.000  0.000  0.000  0.000  0.000  0.000  0.000  0.003
   14  0.000  0.000  0.000  0.000  0.001  0.000  0.000  0.002  0.000  0.000  0.000  0.000  0.000  0.000  0.000  0.000  0.004
   15  0.000  0.000  0.000  0.000  0.002  0.000  0.000  0.003  0.000  0.000  0.000  0.000  0.000  0.000  0.000  0.000  0.005
   16  0.000  0.000  0.000  0.000  0.001  0.000  0.000  0.001  0.000  0.000  0.000  0.000  0.000  0.000  0.000  0.000  0.002
   17  0.000  0.000  0.000  0.119  0.000  0.000  0.000  0.000  0.000  0.000  0.000  0.000  0.000  0.000  0.000  0.000  0.120
   18  0.000  0.000  0.000  0.000  0.000  0.000  0.000  0.000  0.000  0.000  0.000  0.000  0.000  0.000  0.000  0.000  0.000
   19  0.000  0.000  0.000  0.000  0.000  0.000  0.000  0.000  0.000  0.000  0.000  0.000  0.000  0.000  0.000  0.000  0.000
   20  0.000  0.000  0.000  0.000  0.000  0.000  0.000  0.000  0.000  0.000  0.000  0.000  0.000  0.000  0.000  0.000  0.000
   21  0.000  0.000  0.000  0.001  0.000  0.000  0.000  0.000  0.000  0.000  0.000  0.000  0.000  0.000  0.000  0.000  0.001
   22  0.000  0.000  0.000  0.004  0.000  0.000  0.000  0.000  0.000  0.000  0.000  0.000  0.000  0.000  0.000  0.000  0.004
   23  0.000  0.000  0.000  0.000  0.000  0.000  0.000  0.000  0.000  0.000  0.000  0.000  0.000  0.000  0.000  0.000  0.000
   24  0.000  0.000  0.000  0.002  0.000  0.000  0.000  0.000  0.000  0.000  0.000  0.000  0.000  0.000  0.000  0.000  0.002
   25  0.000  0.000  0.000  0.000  0.000  0.000  0.000  0.000  0.000  0.000  0.000  0.000  0.000  0.000  0.000  0.000  0.000
   26  0.000  0.000  0.000  0.000  0.000  0.000  0.000  0.000  0.000  0.000  0.000  0.000  0.000  0.000  0.000  0.000  0.000
   27  0.000  0.000  0.000  0.000  0.000  0.000  0.000  0.000  0.000  0.000  0.000  0.000  0.000  0.000  0.000  0.000  0.000
   28  0.000  0.000  0.000  0.173  0.000  0.000  0.000  0.000  0.000  0.000  0.000  0.000  0.000  0.000  0.000  0.000  0.173
   29  0.000  0.000  0.000  0.000  0.000  0.000  0.000  0.000  0.000  0.000  0.000  0.000  0.000  0.000  0.000  0.000  0.000
   30  0.000  0.000  0.000  0.170  0.000  0.000  0.000  0.000  0.000  0.000  0.000  0.000  0.000  0.000  0.000  0.000  0.171
   31  0.000  0.000  0.000  0.001  0.000  0.000  0.000  0.000  0.000  0.000  0.000  0.000  0.000  0.000  0.000  0.000  0.001
   32  0.000  0.000  0.000  0.000  0.000  0.000  0.000  0.000  0.000  0.000  0.000  0.000  0.000  0.000  0.000  0.000  0.000
   33  0.000  0.000  0.000  0.001  0.000  0.000  0.000  0.000  0.000  0.000  0.000  0.000  0.000  0.000  0.000  0.000  0.001
   34  0.000  0.000  0.000  0.000  0.000  0.000  0.000  0.000  0.000  0.000  0.000  0.000  0.000  0.000  0.000  0.000  0.000
   35  0.000  0.000  0.000  0.000  0.000  0.000  0.000  0.000  0.000  0.000  0.000  0.000  0.000  0.000  0.000  0.000  0.000
   36  0.000  0.000  0.000  0.000  0.000  0.000  0.000  0.000  0.000  0.000  0.000  0.000  0.000  0.000  0.000  0.000  0.000
   37  0.000  0.000  0.000  0.000  0.000  0.000  0.000  0.000  0.000  0.000  0.000  0.000  0.000  0.000  0.000  0.000  0.000
   38  0.000  0.000  0.000  0.001  0.000  0.000  0.000  0.000  0.000  0.000  0.000  0.000  0.000  0.000  0.000  0.000  0.001
   39  0.000  0.000  0.000  0.000  0.000  0.000  0.000  0.000  0.000  0.000  0.000  0.000  0.000  0.000  0.000  0.000  0.000
   40  0.000  0.000  0.000  0.113  0.000  0.000  0.000  0.000  0.000  0.000  0.000  0.000  0.000  0.000  0.000  0.000  0.114
tot    0.000  0.000  0.000  0.588  0.017  0.000  0.000  0.013  0.000  0.000  0.000  0.000  0.000  0.001  0.000  0.001  0.620
```

The filled states of r²SCAN, per eV and atom, summed from VASP's projections with a Gaussian of standard deviation 0.15 eV, and the two spectra in barns per eV and atom, are below. Rows with next to no filled states are left out.

| Binding energy (eV) | F s | F p | Si s | Si p | Si d | Fe s | Fe p | Fe d | Se s | Se p | Se d | At 1.5 keV | At 6 keV |
| --- | --- | --- | --- | --- | --- | --- | --- | --- | --- | --- | --- | --- | --- |
| -0.4 | 0.000 | 0.000 | 0.000 | 0.000 | 0.000 | 0.000 | 0.000 | 0.001 | 0.000 | 0.000 | 0.000 | 5.83 | 0.102 |
| -0.2 | 0.000 | 0.000 | 0.000 | 0.000 | 0.000 | 0.000 | 0.000 | 0.012 | 0.000 | 0.004 | 0.000 | 20.9 | 0.388 |
| 0.0 | 0.000 | 0.000 | 0.000 | 0.000 | 0.000 | 0.000 | 0.001 | 0.039 | 0.000 | 0.023 | 0.001 | 50.8 | 0.989 |
| 0.2 | 0.000 | 0.000 | 0.000 | 0.001 | 0.001 | 0.000 | 0.001 | 0.071 | 0.001 | 0.056 | 0.001 | 88.7 | 1.79 |
| 0.4 | 0.000 | 0.000 | 0.000 | 0.001 | 0.001 | 0.001 | 0.001 | 0.091 | 0.002 | 0.081 | 0.001 | 118 | 2.5 |
| 0.6 | 0.000 | 0.000 | 0.000 | 0.001 | 0.002 | 0.000 | 0.002 | 0.065 | 0.002 | 0.092 | 0.001 | 132 | 2.95 |
| 0.8 | 0.000 | 0.000 | 0.000 | 0.001 | 0.002 | 0.000 | 0.002 | 0.039 | 0.002 | 0.092 | 0.001 | 144 | 3.4 |
| 1.0 | 0.000 | 0.000 | 0.000 | 0.001 | 0.002 | 0.000 | 0.004 | 0.031 | 0.002 | 0.119 | 0.001 | 183 | 4.42 |
| 1.2 | 0.000 | 0.000 | 0.000 | 0.001 | 0.003 | 0.001 | 0.008 | 0.053 | 0.002 | 0.182 | 0.001 | 260 | 6.33 |
| 1.4 | 0.000 | 0.001 | 0.001 | 0.003 | 0.005 | 0.001 | 0.012 | 0.079 | 0.003 | 0.283 | 0.002 | 354 | 8.66 |
| 1.6 | 0.000 | 0.001 | 0.001 | 0.004 | 0.008 | 0.002 | 0.013 | 0.089 | 0.004 | 0.362 | 0.003 | 416 | 10.2 |
| 1.8 | 0.000 | 0.002 | 0.001 | 0.004 | 0.007 | 0.002 | 0.013 | 0.083 | 0.004 | 0.331 | 0.002 | 416 | 10.2 |
| 2.0 | 0.000 | 0.002 | 0.001 | 0.004 | 0.005 | 0.002 | 0.012 | 0.080 | 0.005 | 0.270 | 0.002 | 388 | 9.5 |
| 2.2 | 0.000 | 0.002 | 0.001 | 0.006 | 0.005 | 0.003 | 0.012 | 0.095 | 0.006 | 0.265 | 0.002 | 376 | 9.19 |
| 2.4 | 0.000 | 0.002 | 0.001 | 0.009 | 0.006 | 0.003 | 0.012 | 0.101 | 0.008 | 0.277 | 0.002 | 385 | 9.42 |
| 2.6 | 0.000 | 0.002 | 0.001 | 0.015 | 0.006 | 0.003 | 0.011 | 0.103 | 0.009 | 0.293 | 0.002 | 397 | 9.73 |
| 2.8 | 0.000 | 0.002 | 0.001 | 0.022 | 0.006 | 0.004 | 0.011 | 0.102 | 0.010 | 0.287 | 0.003 | 402 | 9.84 |
| 3.0 | 0.000 | 0.004 | 0.001 | 0.026 | 0.006 | 0.004 | 0.012 | 0.111 | 0.010 | 0.276 | 0.003 | 406 | 9.92 |
| 3.2 | 0.000 | 0.007 | 0.001 | 0.034 | 0.006 | 0.005 | 0.013 | 0.121 | 0.011 | 0.292 | 0.004 | 411 | 10 |
| 3.4 | 0.000 | 0.008 | 0.001 | 0.039 | 0.006 | 0.006 | 0.012 | 0.111 | 0.012 | 0.292 | 0.004 | 401 | 9.78 |
| 3.6 | 0.000 | 0.009 | 0.002 | 0.035 | 0.006 | 0.006 | 0.010 | 0.101 | 0.010 | 0.246 | 0.004 | 373 | 9.01 |
| 3.8 | 0.000 | 0.008 | 0.002 | 0.035 | 0.005 | 0.006 | 0.009 | 0.125 | 0.010 | 0.217 | 0.004 | 352 | 8.31 |
| 4.0 | 0.000 | 0.007 | 0.003 | 0.031 | 0.004 | 0.008 | 0.009 | 0.187 | 0.012 | 0.200 | 0.003 | 355 | 8.08 |
| 4.2 | 0.000 | 0.008 | 0.004 | 0.034 | 0.004 | 0.009 | 0.009 | 0.237 | 0.014 | 0.206 | 0.004 | 374 | 8.24 |
| 4.4 | 0.000 | 0.010 | 0.004 | 0.038 | 0.005 | 0.011 | 0.008 | 0.271 | 0.014 | 0.212 | 0.004 | 397 | 8.46 |
| 4.6 | 0.000 | 0.010 | 0.003 | 0.037 | 0.004 | 0.012 | 0.007 | 0.337 | 0.012 | 0.202 | 0.004 | 421 | 8.66 |
| 4.8 | 0.000 | 0.009 | 0.003 | 0.040 | 0.003 | 0.014 | 0.009 | 0.396 | 0.013 | 0.225 | 0.005 | 439 | 8.87 |
| 5.0 | 0.000 | 0.009 | 0.004 | 0.039 | 0.003 | 0.013 | 0.010 | 0.375 | 0.013 | 0.226 | 0.005 | 425 | 8.62 |
| 5.2 | 0.000 | 0.009 | 0.003 | 0.032 | 0.002 | 0.010 | 0.008 | 0.292 | 0.011 | 0.187 | 0.004 | 376 | 7.82 |
| 5.4 | 0.000 | 0.009 | 0.003 | 0.031 | 0.002 | 0.012 | 0.006 | 0.206 | 0.011 | 0.165 | 0.003 | 322 | 7.04 |
| 5.6 | 0.000 | 0.007 | 0.003 | 0.032 | 0.001 | 0.014 | 0.005 | 0.144 | 0.012 | 0.153 | 0.003 | 279 | 6.51 |
| 5.8 | 0.000 | 0.007 | 0.002 | 0.027 | 0.001 | 0.019 | 0.005 | 0.116 | 0.012 | 0.140 | 0.003 | 237 | 5.84 |
| 6.0 | 0.000 | 0.013 | 0.003 | 0.016 | 0.001 | 0.019 | 0.003 | 0.075 | 0.010 | 0.101 | 0.002 | 183 | 4.69 |
| 6.2 | 0.000 | 0.025 | 0.004 | 0.008 | 0.001 | 0.013 | 0.002 | 0.040 | 0.007 | 0.059 | 0.001 | 125 | 3.29 |
| 6.4 | 0.000 | 0.054 | 0.005 | 0.007 | 0.002 | 0.004 | 0.001 | 0.014 | 0.005 | 0.028 | 0.001 | 85.4 | 2.19 |
| 6.6 | 0.000 | 0.127 | 0.005 | 0.011 | 0.003 | 0.002 | 0.000 | 0.007 | 0.005 | 0.023 | 0.001 | 72.3 | 1.73 |
| 6.8 | 0.000 | 0.183 | 0.005 | 0.015 | 0.003 | 0.001 | 0.001 | 0.005 | 0.006 | 0.024 | 0.001 | 77.8 | 1.9 |
| 7.0 | 0.000 | 0.166 | 0.010 | 0.016 | 0.003 | 0.001 | 0.000 | 0.003 | 0.013 | 0.028 | 0.001 | 90.5 | 2.53 |
| 7.2 | 0.000 | 0.087 | 0.020 | 0.012 | 0.002 | 0.000 | 0.000 | 0.001 | 0.023 | 0.034 | 0.001 | 105 | 3.35 |
| 7.4 | 0.000 | 0.044 | 0.029 | 0.012 | 0.002 | 0.000 | 0.000 | 0.001 | 0.026 | 0.041 | 0.001 | 119 | 4.1 |
| 7.6 | 0.000 | 0.022 | 0.041 | 0.008 | 0.001 | 0.001 | 0.000 | 0.001 | 0.027 | 0.043 | 0.002 | 132 | 4.7 |
| 7.8 | 0.000 | 0.004 | 0.058 | 0.004 | 0.001 | 0.002 | 0.001 | 0.002 | 0.032 | 0.050 | 0.002 | 135 | 4.87 |
| 8.0 | 0.000 | 0.000 | 0.046 | 0.002 | 0.001 | 0.001 | 0.000 | 0.001 | 0.024 | 0.038 | 0.002 | 117 | 4.23 |
| 8.2 | 0.000 | 0.000 | 0.033 | 0.002 | 0.000 | 0.000 | 0.000 | 0.000 | 0.015 | 0.025 | 0.002 | 89 | 3.19 |
| 8.4 | 0.000 | 0.000 | 0.027 | 0.002 | 0.000 | 0.000 | 0.000 | 0.000 | 0.011 | 0.021 | 0.001 | 67.3 | 2.37 |
| 8.6 | 0.000 | 0.000 | 0.019 | 0.001 | 0.000 | 0.000 | 0.000 | 0.001 | 0.006 | 0.014 | 0.001 | 58.3 | 1.98 |
| 8.8 | 0.001 | 0.010 | 0.029 | 0.002 | 0.000 | 0.000 | 0.000 | 0.001 | 0.008 | 0.019 | 0.001 | 63.1 | 2.05 |
| 9.0 | 0.003 | 0.054 | 0.033 | 0.005 | 0.001 | 0.000 | 0.000 | 0.001 | 0.011 | 0.015 | 0.001 | 71.7 | 2.24 |
| 9.2 | 0.005 | 0.067 | 0.036 | 0.005 | 0.001 | 0.000 | 0.000 | 0.000 | 0.010 | 0.014 | 0.001 | 70.8 | 2.16 |
| 9.4 | 0.003 | 0.036 | 0.028 | 0.002 | 0.001 | 0.000 | 0.000 | 0.000 | 0.006 | 0.012 | 0.001 | 57.6 | 1.73 |
| 9.6 | 0.002 | 0.025 | 0.018 | 0.001 | 0.000 | 0.000 | 0.000 | 0.000 | 0.004 | 0.007 | 0.001 | 39.5 | 1.18 |
| 9.8 | 0.001 | 0.014 | 0.011 | 0.001 | 0.000 | 0.000 | 0.000 | 0.000 | 0.002 | 0.004 | 0.000 | 22.6 | 0.674 |
| 10.0 | 0.000 | 0.003 | 0.002 | 0.000 | 0.000 | 0.000 | 0.000 | 0.000 | 0.000 | 0.001 | 0.000 | 9.64 | 0.287 |
| 12.8 | 0.000 | 0.000 | 0.000 | 0.000 | 0.000 | 0.000 | 0.000 | 0.001 | 0.011 | 0.000 | 0.000 | 54.4 | 3.16 |
| 13.0 | 0.000 | 0.000 | 0.000 | 0.000 | 0.000 | 0.001 | 0.001 | 0.004 | 0.083 | 0.000 | 0.000 | 156 | 9.04 |
| 13.2 | 0.000 | 0.000 | 0.001 | 0.003 | 0.001 | 0.001 | 0.004 | 0.007 | 0.217 | 0.001 | 0.000 | 322 | 18.7 |
| 13.4 | 0.000 | 0.000 | 0.001 | 0.008 | 0.002 | 0.001 | 0.006 | 0.008 | 0.381 | 0.003 | 0.000 | 527 | 30.6 |
| 13.6 | 0.000 | 0.000 | 0.002 | 0.016 | 0.004 | 0.002 | 0.008 | 0.008 | 0.576 | 0.006 | 0.000 | 701 | 40.8 |
| 13.8 | 0.000 | 0.000 | 0.003 | 0.020 | 0.004 | 0.003 | 0.008 | 0.006 | 0.630 | 0.007 | 0.000 | 745 | 43.3 |
| 14.0 | 0.000 | 0.000 | 0.006 | 0.016 | 0.003 | 0.005 | 0.006 | 0.004 | 0.480 | 0.006 | 0.000 | 629 | 36.5 |
| 14.2 | 0.000 | 0.000 | 0.008 | 0.008 | 0.001 | 0.005 | 0.003 | 0.002 | 0.282 | 0.005 | 0.000 | 445 | 25.7 |
| 14.4 | 0.000 | 0.000 | 0.010 | 0.004 | 0.001 | 0.005 | 0.002 | 0.001 | 0.171 | 0.004 | 0.000 | 309 | 17.7 |
| 14.6 | 0.000 | 0.000 | 0.013 | 0.003 | 0.001 | 0.005 | 0.001 | 0.000 | 0.155 | 0.004 | 0.000 | 255 | 14.4 |
| 14.8 | 0.000 | 0.000 | 0.021 | 0.004 | 0.001 | 0.005 | 0.001 | 0.000 | 0.178 | 0.005 | 0.000 | 242 | 13.5 |
| 15.0 | 0.000 | 0.000 | 0.022 | 0.003 | 0.000 | 0.002 | 0.000 | 0.000 | 0.141 | 0.005 | 0.000 | 221 | 12.3 |
| 15.2 | 0.000 | 0.000 | 0.022 | 0.002 | 0.000 | 0.001 | 0.000 | 0.000 | 0.123 | 0.004 | 0.000 | 192 | 10.6 |
| 15.4 | 0.000 | 0.000 | 0.021 | 0.001 | 0.000 | 0.001 | 0.000 | 0.000 | 0.108 | 0.004 | 0.000 | 156 | 8.56 |
| 15.6 | 0.000 | 0.000 | 0.015 | 0.001 | 0.000 | 0.000 | 0.000 | 0.000 | 0.065 | 0.003 | 0.000 | 113 | 6.17 |
| 15.8 | 0.000 | 0.000 | 0.012 | 0.000 | 0.000 | 0.000 | 0.000 | 0.000 | 0.044 | 0.002 | 0.000 | 71.5 | 3.86 |
| 16.0 | 0.000 | 0.000 | 0.005 | 0.000 | 0.000 | 0.000 | 0.000 | 0.000 | 0.018 | 0.001 | 0.000 | 36.6 | 1.97 |
| 16.2 | 0.000 | 0.000 | 0.001 | 0.000 | 0.000 | 0.000 | 0.000 | 0.000 | 0.002 | 0.000 | 0.000 | 13.2 | 0.709 |
| 26.6 | 0.001 | 0.000 | 0.000 | 0.000 | 0.000 | 0.000 | 0.000 | 0.000 | 0.000 | 0.000 | 0.000 | 24.9 | 0.53 |
| 26.8 | 0.025 | 0.000 | 0.001 | 0.001 | 0.000 | 0.000 | 0.000 | 0.000 | 0.000 | 0.000 | 0.000 | 87.1 | 1.85 |
| 27.0 | 0.143 | 0.003 | 0.004 | 0.005 | 0.003 | 0.000 | 0.000 | 0.000 | 0.000 | 0.000 | 0.000 | 170 | 3.62 |
| 27.2 | 0.178 | 0.003 | 0.005 | 0.006 | 0.003 | 0.000 | 0.000 | 0.000 | 0.000 | 0.000 | 0.000 | 185 | 3.94 |
| 27.4 | 0.049 | 0.001 | 0.001 | 0.002 | 0.001 | 0.000 | 0.000 | 0.000 | 0.000 | 0.000 | 0.000 | 113 | 2.4 |
| 27.6 | 0.003 | 0.000 | 0.000 | 0.000 | 0.000 | 0.000 | 0.000 | 0.000 | 0.000 | 0.000 | 0.000 | 38.4 | 0.818 |

The peaks at 1.5 keV are below. A peak's place in LAK is the energy that has the same share of the electrons above it.

| Phase | Binding energy (eV) | In LAK (eV) | Height (b/eV per atom) | Made of |
| --- | --- | --- | --- | --- |
| S2 | 1.7 ± 0.2 | 1.9 | 423 | Se p 88% |
| S2 | 3.2 ± 0.2 | 3.4 | 411 | Se p 80%, Fe d 11% |
| S2 | 4.8 ± 0.4 | 5.2 | 439 | Se p 57%, Fe d 32% |
| S2 | 7.7 ± 0.1 | 7.8 | 136 | Se p 37%, Si s 31%, Se s 27% |
| S2 | 13.8 ± 0.1 | 13.9 | 745 | Se s 97% |
| S2 | 27.1 ± 0.7 | 27.8 | 191 | F s 98% |

### SiSe2, a competing phase

In r²SCAN, on a 5×5×4 mesh, the highest filled level is at 1.7392 eV. The settings and the last cycles are below, and then, as a sample of VASP's projections, those of the highest filled band at the first k-point. The atoms are 4 Si, 8 Se, in that order.

```
ENCUT = 500
ISMEAR = 0
SIGMA = 0.03
METAGGA = R2SCAN
LORBIT = 1
RWIGS = 1.11 1.2

       N       E                     dE             d eps       ncg     rms          rms(c)
DAV:   6    -0.155808514165E+03   -0.36534E-04   -0.25289E-04  4318   0.621E-02    0.304E-02
DAV:   7    -0.155808506769E+03    0.73960E-05   -0.98027E-06  2782   0.147E-02
   1 F= -.15580851E+03 E0= -.15580851E+03  d E =-.371163E-12

band    32 # energy    1.65512586 # occ.  2.00000000
ion      s     py     pz     px    dxy    dyz    dz2    dxz  x2-y2    tot
    1  0.000  0.000  0.000  0.000  0.000  0.000  0.004  0.002  0.003  0.010
    2  0.000  0.000  0.000  0.000  0.000  0.000  0.004  0.002  0.003  0.010
    3  0.000  0.000  0.000  0.000  0.000  0.000  0.004  0.002  0.003  0.010
    4  0.000  0.000  0.000  0.000  0.000  0.000  0.004  0.002  0.003  0.010
    5  0.000  0.000  0.042  0.029  0.000  0.000  0.000  0.000  0.000  0.072
    6  0.000  0.000  0.042  0.029  0.000  0.000  0.000  0.000  0.000  0.072
    7  0.000  0.000  0.042  0.029  0.000  0.000  0.000  0.000  0.000  0.072
    8  0.000  0.000  0.042  0.029  0.000  0.000  0.000  0.000  0.000  0.072
    9  0.000  0.000  0.039  0.027  0.000  0.000  0.000  0.000  0.000  0.068
   10  0.000  0.000  0.039  0.027  0.000  0.000  0.000  0.000  0.000  0.068
   11  0.000  0.000  0.039  0.027  0.000  0.000  0.000  0.000  0.000  0.068
   12  0.000  0.000  0.039  0.027  0.000  0.000  0.000  0.000  0.000  0.068
tot    0.001  0.001  0.327  0.226  0.000  0.002  0.019  0.008  0.012  0.596
```

In LAK, on a 5×5×4 mesh, the highest filled level is at 1.8245 eV. The settings and the last cycles are below, and then, as a sample of VASP's projections, those of the highest filled band at the first k-point. The atoms are 4 Si, 8 Se, in that order.

```
ENCUT = 500
ISMEAR = 0
SIGMA = 0.03
METAGGA = LAK
LORBIT = 1
RWIGS = 1.11 1.2

       N       E                     dE             d eps       ncg     rms          rms(c)
DAV:   7     0.969171071945E+02   -0.38847E-04   -0.90521E-05  3736   0.544E-02    0.665E-03
DAV:   8     0.969171092146E+02    0.20201E-05   -0.36772E-06  2260   0.918E-03
   1 F= 0.96917109E+02 E0= 0.96917109E+02  d E =-.451708E-16

band    32 # energy    1.76330069 # occ.  2.00000000
ion      s     py     pz     px    dxy    dyz    dz2    dxz  x2-y2    tot
    1  0.000  0.000  0.000  0.000  0.000  0.000  0.004  0.002  0.003  0.010
    2  0.000  0.000  0.000  0.000  0.000  0.000  0.004  0.002  0.003  0.010
    3  0.000  0.000  0.000  0.000  0.000  0.000  0.004  0.002  0.003  0.010
    4  0.000  0.000  0.000  0.000  0.000  0.000  0.004  0.002  0.003  0.010
    5  0.000  0.000  0.041  0.030  0.000  0.000  0.000  0.000  0.000  0.072
    6  0.000  0.000  0.041  0.030  0.000  0.000  0.000  0.000  0.000  0.072
    7  0.000  0.000  0.041  0.030  0.000  0.000  0.000  0.000  0.000  0.072
    8  0.000  0.000  0.041  0.030  0.000  0.000  0.000  0.000  0.000  0.072
    9  0.000  0.000  0.038  0.028  0.000  0.000  0.000  0.000  0.000  0.067
   10  0.000  0.000  0.038  0.028  0.000  0.000  0.000  0.000  0.000  0.067
   11  0.000  0.000  0.038  0.028  0.000  0.000  0.000  0.000  0.000  0.067
   12  0.000  0.000  0.038  0.028  0.000  0.000  0.000  0.000  0.000  0.067
tot    0.002  0.002  0.317  0.233  0.000  0.002  0.019  0.008  0.012  0.594
```

The filled states of r²SCAN, per eV and atom, summed from VASP's projections with a Gaussian of standard deviation 0.15 eV, and the two spectra in barns per eV and atom, are below. Rows with next to no filled states are left out.

| Binding energy (eV) | Si s | Si p | Si d | Se s | Se p | Se d | At 1.5 keV | At 6 keV |
| --- | --- | --- | --- | --- | --- | --- | --- | --- |
| -0.4 | 0.000 | 0.000 | 0.000 | 0.000 | 0.002 | 0.000 | 30.8 | 0.804 |
| -0.2 | 0.000 | 0.000 | 0.001 | 0.000 | 0.037 | 0.000 | 122 | 3.19 |
| 0.0 | 0.001 | 0.003 | 0.007 | 0.001 | 0.234 | 0.001 | 303 | 7.9 |
| 0.2 | 0.002 | 0.007 | 0.016 | 0.003 | 0.504 | 0.003 | 500 | 13.1 |
| 0.4 | 0.002 | 0.010 | 0.019 | 0.004 | 0.576 | 0.004 | 604 | 15.8 |
| 0.6 | 0.003 | 0.012 | 0.017 | 0.006 | 0.530 | 0.004 | 584 | 15.4 |
| 0.8 | 0.003 | 0.012 | 0.014 | 0.007 | 0.421 | 0.003 | 485 | 12.8 |
| 1.0 | 0.002 | 0.010 | 0.010 | 0.006 | 0.272 | 0.002 | 373 | 9.89 |
| 1.2 | 0.002 | 0.012 | 0.009 | 0.005 | 0.223 | 0.002 | 312 | 8.32 |
| 1.4 | 0.002 | 0.020 | 0.010 | 0.007 | 0.247 | 0.002 | 315 | 8.42 |
| 1.6 | 0.002 | 0.032 | 0.010 | 0.010 | 0.284 | 0.003 | 352 | 9.42 |
| 1.8 | 0.002 | 0.046 | 0.010 | 0.012 | 0.309 | 0.003 | 402 | 10.8 |
| 2.0 | 0.003 | 0.069 | 0.012 | 0.016 | 0.382 | 0.005 | 447 | 12 |
| 2.2 | 0.003 | 0.077 | 0.012 | 0.017 | 0.389 | 0.005 | 446 | 11.9 |
| 2.4 | 0.002 | 0.064 | 0.008 | 0.014 | 0.295 | 0.005 | 393 | 10.6 |
| 2.6 | 0.004 | 0.061 | 0.006 | 0.015 | 0.252 | 0.004 | 326 | 8.82 |
| 2.8 | 0.004 | 0.049 | 0.005 | 0.014 | 0.193 | 0.004 | 265 | 7.23 |
| 3.0 | 0.004 | 0.040 | 0.003 | 0.011 | 0.141 | 0.003 | 229 | 6.22 |
| 3.2 | 0.003 | 0.053 | 0.004 | 0.008 | 0.165 | 0.004 | 236 | 6.28 |
| 3.4 | 0.004 | 0.077 | 0.006 | 0.008 | 0.228 | 0.006 | 262 | 6.88 |
| 3.6 | 0.004 | 0.070 | 0.004 | 0.008 | 0.198 | 0.005 | 273 | 7.2 |
| 3.8 | 0.005 | 0.077 | 0.004 | 0.013 | 0.206 | 0.006 | 275 | 7.32 |
| 4.0 | 0.006 | 0.081 | 0.003 | 0.014 | 0.213 | 0.006 | 268 | 7.17 |
| 4.2 | 0.003 | 0.065 | 0.002 | 0.010 | 0.166 | 0.004 | 256 | 6.84 |
| 4.4 | 0.003 | 0.077 | 0.002 | 0.013 | 0.190 | 0.005 | 252 | 6.78 |
| 4.6 | 0.002 | 0.088 | 0.002 | 0.017 | 0.214 | 0.005 | 224 | 6.05 |
| 4.8 | 0.001 | 0.038 | 0.001 | 0.008 | 0.092 | 0.002 | 141 | 3.84 |
| 5.0 | 0.000 | 0.004 | 0.000 | 0.001 | 0.010 | 0.000 | 55.5 | 1.52 |
| 5.4 | 0.001 | 0.000 | 0.000 | 0.001 | 0.001 | 0.000 | 17 | 0.658 |
| 5.6 | 0.007 | 0.001 | 0.000 | 0.008 | 0.008 | 0.000 | 52.5 | 2.09 |
| 5.8 | 0.030 | 0.003 | 0.001 | 0.031 | 0.032 | 0.001 | 123 | 4.86 |
| 6.0 | 0.066 | 0.005 | 0.001 | 0.062 | 0.068 | 0.003 | 208 | 8.15 |
| 6.2 | 0.096 | 0.007 | 0.002 | 0.085 | 0.097 | 0.004 | 255 | 10 |
| 6.4 | 0.082 | 0.006 | 0.002 | 0.072 | 0.081 | 0.003 | 227 | 8.88 |
| 6.6 | 0.037 | 0.002 | 0.001 | 0.031 | 0.035 | 0.001 | 157 | 6.08 |
| 6.8 | 0.027 | 0.002 | 0.000 | 0.016 | 0.022 | 0.001 | 122 | 4.55 |
| 7.0 | 0.060 | 0.004 | 0.001 | 0.027 | 0.045 | 0.003 | 142 | 5.1 |
| 7.2 | 0.087 | 0.005 | 0.001 | 0.033 | 0.062 | 0.004 | 170 | 5.96 |
| 7.4 | 0.084 | 0.004 | 0.001 | 0.026 | 0.057 | 0.004 | 168 | 5.76 |
| 7.6 | 0.068 | 0.003 | 0.001 | 0.017 | 0.044 | 0.003 | 142 | 4.74 |
| 7.8 | 0.056 | 0.002 | 0.000 | 0.009 | 0.035 | 0.003 | 113 | 3.65 |
| 8.0 | 0.055 | 0.002 | 0.000 | 0.006 | 0.032 | 0.003 | 85.3 | 2.67 |
| 8.2 | 0.030 | 0.001 | 0.000 | 0.002 | 0.017 | 0.001 | 52.8 | 1.62 |
| 8.4 | 0.007 | 0.000 | 0.000 | 0.000 | 0.004 | 0.000 | 22.9 | 0.691 |
| 8.6 | 0.000 | 0.000 | 0.000 | 0.000 | 0.000 | 0.000 | 6.43 | 0.191 |
| 12.0 | 0.000 | 0.000 | 0.000 | 0.011 | 0.000 | 0.000 | 98.8 | 5.79 |
| 12.2 | 0.000 | 0.006 | 0.002 | 0.133 | 0.002 | 0.000 | 326 | 19.1 |
| 12.4 | 0.001 | 0.024 | 0.006 | 0.529 | 0.006 | 0.000 | 681 | 39.9 |
| 12.6 | 0.003 | 0.044 | 0.010 | 0.921 | 0.011 | 0.001 | 915 | 53.5 |
| 12.8 | 0.005 | 0.034 | 0.006 | 0.660 | 0.009 | 0.001 | 820 | 47.8 |
| 13.0 | 0.012 | 0.014 | 0.002 | 0.295 | 0.006 | 0.001 | 566 | 32.7 |
| 13.2 | 0.022 | 0.011 | 0.002 | 0.258 | 0.006 | 0.001 | 390 | 22.2 |
| 13.4 | 0.023 | 0.008 | 0.001 | 0.209 | 0.006 | 0.001 | 284 | 16 |
| 13.6 | 0.013 | 0.003 | 0.001 | 0.102 | 0.003 | 0.000 | 197 | 11 |
| 13.8 | 0.012 | 0.002 | 0.000 | 0.064 | 0.003 | 0.000 | 170 | 9.36 |
| 14.0 | 0.030 | 0.003 | 0.000 | 0.130 | 0.007 | 0.000 | 228 | 12.4 |
| 14.2 | 0.055 | 0.004 | 0.001 | 0.229 | 0.012 | 0.001 | 301 | 16.2 |
| 14.4 | 0.055 | 0.003 | 0.000 | 0.218 | 0.011 | 0.001 | 298 | 16.1 |
| 14.6 | 0.036 | 0.001 | 0.000 | 0.135 | 0.006 | 0.000 | 212 | 11.4 |
| 14.8 | 0.011 | 0.000 | 0.000 | 0.043 | 0.002 | 0.000 | 106 | 5.68 |
| 15.0 | 0.001 | 0.000 | 0.000 | 0.004 | 0.000 | 0.000 | 34.8 | 1.88 |

The peaks at 1.5 keV are below. A peak's place in LAK is the energy that has the same share of the electrons above it.

| Phase | Binding energy (eV) | In LAK (eV) | Height (b/eV per atom) | Made of |
| --- | --- | --- | --- | --- |
| SiSe2 | 0.5 ± <0.1 | 0.5 | 607 | Se p 98% |
| SiSe2 | 2.1 ± <0.1 | 2.1 | 454 | Se p 91% |
| SiSe2 | 3.8 ± <0.1 | 3.8 | 275 | Se p 86% |
| SiSe2 | 6.2 ± <0.1 | 6.2 | 255 | Se s 36%, Se p 35%, Si s 28% |
| SiSe2 | 7.3 ± <0.1 | 7.3 | 173 | Si s 42%, Se p 36%, Se s 21% |
| SiSe2 | 12.6 ± 0.1 | 12.5 | 915 | Se s 98% |
| SiSe2 | 14.3 ± <0.1 | 14.3 | 312 | Se s 82%, Si s 14% |

### Fe2SiSe4, a competing phase

In r²SCAN, on a 5×4×2 mesh, the highest filled level is at 4.4995 eV. The settings and the last cycles are below, and then, as a sample of VASP's projections, those of the highest filled band of spin up at the first k-point. The atoms are 4 Si, 8 Fe, 16 Se, in that order.

```
ENCUT = 500
ISMEAR = 0
SIGMA = 0.03
ISPIN = 2
METAGGA = R2SCAN
LORBIT = 1
RWIGS = 1.11 1.32 1.2

       N       E                     dE             d eps       ncg     rms          rms(c)
DAV:  29    -0.399044652811E+03   -0.36473E-04   -0.88314E-05 10920   0.115E-01    0.186E-02
DAV:  30    -0.399044666752E+03   -0.13941E-04   -0.79895E-05  9824   0.173E-01
   1 F= -.39904467E+03 E0= -.39904467E+03  d E =-.213536E-15  mag=    32.0001

band   136 # energy    4.49947829 # occ.  1.00000000
ion      s     py     pz     px    dxy    dyz    dz2    dxz  x2-y2  fy3x2   fxyz   fyz2    fz3   fxz2   fzx2    fx3    tot
    1  0.000  0.000  0.000  0.000  0.000  0.000  0.000  0.000  0.000  0.000  0.000  0.000  0.000  0.000  0.000  0.000  0.001
    2  0.000  0.000  0.000  0.000  0.000  0.000  0.000  0.000  0.000  0.000  0.000  0.000  0.000  0.000  0.000  0.000  0.001
    3  0.000  0.000  0.000  0.000  0.000  0.000  0.000  0.000  0.000  0.000  0.000  0.000  0.000  0.000  0.000  0.000  0.001
    4  0.000  0.000  0.000  0.000  0.000  0.000  0.000  0.000  0.000  0.000  0.000  0.000  0.000  0.000  0.000  0.000  0.001
    5  0.001  0.000  0.000  0.000  0.000  0.000  0.001  0.004  0.018  0.000  0.000  0.000  0.000  0.000  0.000  0.000  0.025
    6  0.001  0.000  0.000  0.000  0.000  0.000  0.001  0.004  0.018  0.000  0.000  0.000  0.000  0.000  0.000  0.000  0.025
    7  0.001  0.000  0.000  0.000  0.000  0.000  0.001  0.004  0.018  0.000  0.000  0.000  0.000  0.000  0.000  0.000  0.025
    8  0.001  0.000  0.000  0.000  0.000  0.000  0.001  0.004  0.018  0.000  0.000  0.000  0.000  0.000  0.000  0.000  0.025
    9  0.000  0.000  0.000  0.000  0.000  0.000  0.000  0.015  0.031  0.000  0.000  0.000  0.000  0.000  0.000  0.000  0.047
   10  0.000  0.000  0.000  0.000  0.000  0.000  0.000  0.015  0.031  0.000  0.000  0.000  0.000  0.000  0.000  0.000  0.047
   11  0.000  0.000  0.000  0.000  0.000  0.000  0.000  0.015  0.031  0.000  0.000  0.000  0.000  0.000  0.000  0.000  0.047
   12  0.000  0.000  0.000  0.000  0.000  0.000  0.000  0.015  0.031  0.000  0.000  0.000  0.000  0.000  0.000  0.000  0.047
   13  0.000  0.000  0.002  0.020  0.000  0.000  0.000  0.000  0.000  0.000  0.000  0.000  0.000  0.000  0.000  0.000  0.022
   14  0.000  0.000  0.002  0.020  0.000  0.000  0.000  0.000  0.000  0.000  0.000  0.000  0.000  0.000  0.000  0.000  0.022
   15  0.000  0.000  0.002  0.020  0.000  0.000  0.000  0.000  0.000  0.000  0.000  0.000  0.000  0.000  0.000  0.000  0.022
   16  0.000  0.000  0.002  0.020  0.000  0.000  0.000  0.000  0.000  0.000  0.000  0.000  0.000  0.000  0.000  0.000  0.022
   17  0.000  0.000  0.007  0.012  0.000  0.000  0.000  0.000  0.000  0.000  0.000  0.000  0.000  0.000  0.000  0.000  0.020
   18  0.000  0.000  0.007  0.012  0.000  0.000  0.000  0.000  0.000  0.000  0.000  0.000  0.000  0.000  0.000  0.000  0.020
   19  0.000  0.000  0.007  0.012  0.000  0.000  0.000  0.000  0.000  0.000  0.000  0.000  0.000  0.000  0.000  0.000  0.020
   20  0.000  0.000  0.007  0.012  0.000  0.000  0.000  0.000  0.000  0.000  0.000  0.000  0.000  0.000  0.000  0.000  0.020
   21  0.000  0.000  0.013  0.020  0.000  0.000  0.000  0.000  0.000  0.000  0.000  0.000  0.000  0.000  0.000  0.000  0.034
   22  0.000  0.000  0.013  0.020  0.000  0.000  0.000  0.000  0.000  0.000  0.000  0.000  0.000  0.000  0.000  0.000  0.034
   23  0.000  0.000  0.013  0.020  0.000  0.000  0.000  0.000  0.000  0.000  0.000  0.000  0.000  0.000  0.000  0.000  0.034
   24  0.000  0.000  0.013  0.020  0.000  0.000  0.000  0.000  0.000  0.000  0.000  0.000  0.000  0.000  0.000  0.000  0.034
   25  0.000  0.000  0.013  0.020  0.000  0.000  0.000  0.000  0.000  0.000  0.000  0.000  0.000  0.000  0.000  0.000  0.034
   26  0.000  0.000  0.013  0.020  0.000  0.000  0.000  0.000  0.000  0.000  0.000  0.000  0.000  0.000  0.000  0.000  0.034
   27  0.000  0.000  0.013  0.020  0.000  0.000  0.000  0.000  0.000  0.000  0.000  0.000  0.000  0.000  0.000  0.000  0.034
   28  0.000  0.000  0.013  0.020  0.000  0.000  0.000  0.000  0.000  0.000  0.000  0.000  0.000  0.000  0.000  0.000  0.034
tot    0.005  0.001  0.142  0.292  0.000  0.002  0.008  0.077  0.198  0.000  0.000  0.000  0.000  0.001  0.001  0.000  0.726
```

In LAK, on a 5×4×2 mesh, the highest filled level is at 4.7508 eV. The settings and the last cycles are below, and then, as a sample of VASP's projections, those of the highest filled band of spin up at the first k-point. The atoms are 4 Si, 8 Fe, 16 Se, in that order.

```
ENCUT = 500
ISMEAR = 0
SIGMA = 0.03
ISPIN = 2
METAGGA = LAK
LORBIT = 1
RWIGS = 1.11 1.32 1.2

       N       E                     dE             d eps       ncg     rms          rms(c)
DAV:  35     0.226712226459E+03   -0.40989E-04   -0.19944E-04 10896   0.115E-01    0.348E-02
DAV:  36     0.226712199569E+03   -0.26890E-04   -0.22731E-05  8328   0.152E-01
   1 F= 0.22671220E+03 E0= 0.22671220E+03  d E =-.204087E-20  mag=    32.0027

band   136 # energy    4.61932298 # occ.  1.00000000
ion      s     py     pz     px    dxy    dyz    dz2    dxz  x2-y2  fy3x2   fxyz   fyz2    fz3   fxz2   fzx2    fx3    tot
    1  0.000  0.000  0.000  0.000  0.000  0.000  0.000  0.000  0.000  0.000  0.000  0.000  0.000  0.000  0.000  0.000  0.001
    2  0.000  0.000  0.000  0.000  0.000  0.000  0.000  0.000  0.000  0.000  0.000  0.000  0.000  0.000  0.000  0.000  0.001
    3  0.000  0.000  0.000  0.000  0.000  0.000  0.000  0.000  0.000  0.000  0.000  0.000  0.000  0.000  0.000  0.000  0.001
    4  0.000  0.000  0.000  0.000  0.000  0.000  0.000  0.000  0.000  0.000  0.000  0.000  0.000  0.000  0.000  0.000  0.001
    5  0.001  0.000  0.000  0.000  0.000  0.000  0.001  0.005  0.017  0.000  0.000  0.000  0.000  0.000  0.000  0.000  0.024
    6  0.001  0.000  0.000  0.000  0.000  0.000  0.001  0.005  0.017  0.000  0.000  0.000  0.000  0.000  0.000  0.000  0.024
    7  0.001  0.000  0.000  0.000  0.000  0.000  0.001  0.005  0.017  0.000  0.000  0.000  0.000  0.000  0.000  0.000  0.024
    8  0.001  0.000  0.000  0.000  0.000  0.000  0.001  0.005  0.017  0.000  0.000  0.000  0.000  0.000  0.000  0.000  0.024
    9  0.000  0.000  0.000  0.000  0.000  0.000  0.000  0.015  0.030  0.000  0.000  0.000  0.000  0.000  0.000  0.000  0.046
   10  0.000  0.000  0.000  0.000  0.000  0.000  0.000  0.015  0.030  0.000  0.000  0.000  0.000  0.000  0.000  0.000  0.046
   11  0.000  0.000  0.000  0.000  0.000  0.000  0.000  0.015  0.030  0.000  0.000  0.000  0.000  0.000  0.000  0.000  0.046
   12  0.000  0.000  0.000  0.000  0.000  0.000  0.000  0.015  0.030  0.000  0.000  0.000  0.000  0.000  0.000  0.000  0.046
   13  0.000  0.000  0.002  0.021  0.000  0.000  0.000  0.000  0.000  0.000  0.000  0.000  0.000  0.000  0.000  0.000  0.023
   14  0.000  0.000  0.002  0.021  0.000  0.000  0.000  0.000  0.000  0.000  0.000  0.000  0.000  0.000  0.000  0.000  0.023
   15  0.000  0.000  0.002  0.021  0.000  0.000  0.000  0.000  0.000  0.000  0.000  0.000  0.000  0.000  0.000  0.000  0.023
   16  0.000  0.000  0.002  0.021  0.000  0.000  0.000  0.000  0.000  0.000  0.000  0.000  0.000  0.000  0.000  0.000  0.023
   17  0.000  0.000  0.008  0.012  0.000  0.000  0.000  0.000  0.000  0.000  0.000  0.000  0.000  0.000  0.000  0.000  0.020
   18  0.000  0.000  0.008  0.012  0.000  0.000  0.000  0.000  0.000  0.000  0.000  0.000  0.000  0.000  0.000  0.000  0.020
   19  0.000  0.000  0.008  0.012  0.000  0.000  0.000  0.000  0.000  0.000  0.000  0.000  0.000  0.000  0.000  0.000  0.020
   20  0.000  0.000  0.008  0.012  0.000  0.000  0.000  0.000  0.000  0.000  0.000  0.000  0.000  0.000  0.000  0.000  0.020
   21  0.000  0.000  0.013  0.020  0.000  0.000  0.000  0.000  0.000  0.000  0.000  0.000  0.000  0.000  0.000  0.000  0.033
   22  0.000  0.000  0.013  0.020  0.000  0.000  0.000  0.000  0.000  0.000  0.000  0.000  0.000  0.000  0.000  0.000  0.033
   23  0.000  0.000  0.013  0.020  0.000  0.000  0.000  0.000  0.000  0.000  0.000  0.000  0.000  0.000  0.000  0.000  0.033
   24  0.000  0.000  0.013  0.020  0.000  0.000  0.000  0.000  0.000  0.000  0.000  0.000  0.000  0.000  0.000  0.000  0.033
   25  0.000  0.000  0.013  0.020  0.000  0.000  0.000  0.000  0.000  0.000  0.000  0.000  0.000  0.000  0.000  0.000  0.033
   26  0.000  0.000  0.013  0.020  0.000  0.000  0.000  0.000  0.000  0.000  0.000  0.000  0.000  0.000  0.000  0.000  0.033
   27  0.000  0.000  0.013  0.020  0.000  0.000  0.000  0.000  0.000  0.000  0.000  0.000  0.000  0.000  0.000  0.000  0.033
   28  0.000  0.000  0.013  0.020  0.000  0.000  0.000  0.000  0.000  0.000  0.000  0.000  0.000  0.000  0.000  0.000  0.033
tot    0.004  0.000  0.144  0.291  0.000  0.002  0.008  0.079  0.192  0.000  0.000  0.000  0.000  0.001  0.001  0.000  0.722
```

The filled states of r²SCAN, per eV and atom, summed from VASP's projections with a Gaussian of standard deviation 0.15 eV, and the two spectra in barns per eV and atom, are below. Rows with next to no filled states are left out.

| Binding energy (eV) | Si s | Si p | Si d | Fe s | Fe p | Fe d | Se s | Se p | Se d | At 1.5 keV | At 6 keV |
| --- | --- | --- | --- | --- | --- | --- | --- | --- | --- | --- | --- |
| -0.2 | 0.000 | 0.000 | 0.000 | 0.000 | 0.000 | 0.012 | 0.000 | 0.005 | 0.000 | 55.1 | 0.826 |
| 0.0 | 0.000 | 0.001 | 0.001 | 0.001 | 0.001 | 0.152 | 0.000 | 0.049 | 0.001 | 155 | 2.3 |
| 0.2 | 0.001 | 0.003 | 0.002 | 0.002 | 0.003 | 0.465 | 0.001 | 0.136 | 0.004 | 268 | 4.03 |
| 0.4 | 0.002 | 0.004 | 0.002 | 0.002 | 0.003 | 0.478 | 0.003 | 0.148 | 0.005 | 309 | 4.89 |
| 0.6 | 0.002 | 0.003 | 0.002 | 0.002 | 0.003 | 0.260 | 0.003 | 0.130 | 0.004 | 269 | 4.75 |
| 0.8 | 0.001 | 0.002 | 0.002 | 0.001 | 0.004 | 0.114 | 0.004 | 0.122 | 0.002 | 214 | 4.35 |
| 1.0 | 0.001 | 0.002 | 0.002 | 0.001 | 0.005 | 0.067 | 0.004 | 0.107 | 0.001 | 191 | 4.29 |
| 1.2 | 0.001 | 0.003 | 0.002 | 0.001 | 0.007 | 0.072 | 0.005 | 0.133 | 0.001 | 206 | 4.83 |
| 1.4 | 0.001 | 0.004 | 0.003 | 0.002 | 0.011 | 0.089 | 0.005 | 0.171 | 0.002 | 243 | 5.73 |
| 1.6 | 0.001 | 0.005 | 0.003 | 0.002 | 0.012 | 0.102 | 0.006 | 0.187 | 0.002 | 288 | 6.74 |
| 1.8 | 0.001 | 0.007 | 0.004 | 0.003 | 0.015 | 0.121 | 0.006 | 0.227 | 0.002 | 344 | 8.01 |
| 2.0 | 0.001 | 0.008 | 0.004 | 0.004 | 0.018 | 0.153 | 0.006 | 0.289 | 0.003 | 412 | 9.42 |
| 2.2 | 0.001 | 0.010 | 0.005 | 0.005 | 0.020 | 0.214 | 0.005 | 0.320 | 0.003 | 477 | 10.5 |
| 2.4 | 0.001 | 0.012 | 0.005 | 0.006 | 0.019 | 0.343 | 0.006 | 0.324 | 0.004 | 526 | 11.1 |
| 2.6 | 0.002 | 0.013 | 0.005 | 0.007 | 0.018 | 0.456 | 0.007 | 0.321 | 0.004 | 540 | 11 |
| 2.8 | 0.003 | 0.011 | 0.004 | 0.007 | 0.019 | 0.379 | 0.007 | 0.298 | 0.004 | 499 | 10.2 |
| 3.0 | 0.002 | 0.010 | 0.004 | 0.005 | 0.019 | 0.232 | 0.006 | 0.243 | 0.003 | 430 | 9.12 |
| 3.2 | 0.002 | 0.012 | 0.003 | 0.006 | 0.018 | 0.176 | 0.006 | 0.216 | 0.002 | 389 | 8.47 |
| 3.4 | 0.002 | 0.017 | 0.004 | 0.009 | 0.019 | 0.204 | 0.008 | 0.236 | 0.003 | 398 | 8.5 |
| 3.6 | 0.003 | 0.019 | 0.004 | 0.011 | 0.017 | 0.344 | 0.009 | 0.228 | 0.003 | 433 | 8.61 |
| 3.8 | 0.003 | 0.019 | 0.003 | 0.015 | 0.013 | 0.520 | 0.010 | 0.195 | 0.003 | 468 | 8.53 |
| 4.0 | 0.003 | 0.022 | 0.003 | 0.016 | 0.011 | 0.619 | 0.010 | 0.192 | 0.004 | 490 | 8.5 |
| 4.2 | 0.002 | 0.026 | 0.002 | 0.018 | 0.011 | 0.595 | 0.009 | 0.200 | 0.004 | 491 | 8.55 |
| 4.4 | 0.001 | 0.028 | 0.002 | 0.017 | 0.010 | 0.455 | 0.008 | 0.204 | 0.004 | 484 | 8.71 |
| 4.6 | 0.002 | 0.033 | 0.003 | 0.014 | 0.012 | 0.471 | 0.007 | 0.235 | 0.004 | 488 | 9.03 |
| 4.8 | 0.002 | 0.034 | 0.003 | 0.014 | 0.012 | 0.489 | 0.006 | 0.251 | 0.004 | 483 | 9.2 |
| 5.0 | 0.002 | 0.032 | 0.002 | 0.017 | 0.010 | 0.356 | 0.006 | 0.232 | 0.003 | 446 | 9.06 |
| 5.2 | 0.002 | 0.035 | 0.002 | 0.023 | 0.010 | 0.207 | 0.007 | 0.231 | 0.003 | 391 | 8.72 |
| 5.4 | 0.002 | 0.032 | 0.002 | 0.026 | 0.009 | 0.106 | 0.008 | 0.206 | 0.002 | 334 | 8.11 |
| 5.6 | 0.001 | 0.029 | 0.001 | 0.025 | 0.008 | 0.073 | 0.007 | 0.181 | 0.002 | 281 | 7.18 |
| 5.8 | 0.001 | 0.024 | 0.001 | 0.024 | 0.006 | 0.057 | 0.006 | 0.148 | 0.001 | 226 | 5.95 |
| 6.0 | 0.001 | 0.018 | 0.001 | 0.018 | 0.004 | 0.035 | 0.005 | 0.104 | 0.001 | 167 | 4.48 |
| 6.2 | 0.001 | 0.012 | 0.000 | 0.011 | 0.003 | 0.016 | 0.004 | 0.064 | 0.001 | 112 | 3.07 |
| 6.4 | 0.001 | 0.008 | 0.000 | 0.009 | 0.001 | 0.008 | 0.002 | 0.041 | 0.000 | 70.2 | 1.98 |
| 6.6 | 0.000 | 0.004 | 0.000 | 0.006 | 0.001 | 0.004 | 0.001 | 0.023 | 0.000 | 41 | 1.18 |
| 6.8 | 0.000 | 0.002 | 0.000 | 0.003 | 0.000 | 0.002 | 0.001 | 0.010 | 0.000 | 20.7 | 0.608 |
| 7.0 | 0.000 | 0.000 | 0.000 | 0.001 | 0.000 | 0.000 | 0.000 | 0.003 | 0.000 | 8.63 | 0.259 |
| 7.2 | 0.000 | 0.000 | 0.000 | 0.000 | 0.000 | 0.000 | 0.000 | 0.000 | 0.000 | 6 | 0.204 |
| 7.4 | 0.001 | 0.000 | 0.000 | 0.000 | 0.000 | 0.000 | 0.000 | 0.001 | 0.000 | 22.1 | 0.808 |
| 7.6 | 0.013 | 0.000 | 0.000 | 0.000 | 0.000 | 0.001 | 0.007 | 0.011 | 0.000 | 77.1 | 2.83 |
| 7.8 | 0.064 | 0.000 | 0.000 | 0.002 | 0.002 | 0.004 | 0.037 | 0.056 | 0.002 | 167 | 6.11 |
| 8.0 | 0.109 | 0.000 | 0.000 | 0.005 | 0.003 | 0.010 | 0.062 | 0.096 | 0.004 | 228 | 8.3 |
| 8.2 | 0.087 | 0.000 | 0.000 | 0.005 | 0.002 | 0.009 | 0.045 | 0.076 | 0.003 | 202 | 7.31 |
| 8.4 | 0.036 | 0.000 | 0.000 | 0.003 | 0.001 | 0.003 | 0.017 | 0.032 | 0.001 | 119 | 4.27 |
| 8.6 | 0.008 | 0.000 | 0.000 | 0.001 | 0.000 | 0.001 | 0.003 | 0.006 | 0.000 | 47.1 | 1.67 |
| 8.8 | 0.001 | 0.000 | 0.000 | 0.000 | 0.000 | 0.000 | 0.000 | 0.000 | 0.000 | 12.3 | 0.434 |
| 12.8 | 0.000 | 0.000 | 0.000 | 0.000 | 0.000 | 0.000 | 0.001 | 0.000 | 0.000 | 31.3 | 1.83 |
| 13.0 | 0.000 | 0.001 | 0.000 | 0.000 | 0.000 | 0.000 | 0.025 | 0.000 | 0.000 | 142 | 8.33 |
| 13.2 | 0.000 | 0.005 | 0.001 | 0.001 | 0.002 | 0.003 | 0.223 | 0.001 | 0.000 | 400 | 23.4 |
| 13.4 | 0.001 | 0.015 | 0.003 | 0.002 | 0.006 | 0.008 | 0.618 | 0.003 | 0.000 | 727 | 42.5 |
| 13.6 | 0.002 | 0.020 | 0.004 | 0.004 | 0.009 | 0.011 | 0.829 | 0.004 | 0.000 | 895 | 52.3 |
| 13.8 | 0.003 | 0.015 | 0.003 | 0.006 | 0.007 | 0.006 | 0.634 | 0.003 | 0.000 | 779 | 45.5 |
| 14.0 | 0.003 | 0.008 | 0.001 | 0.005 | 0.004 | 0.003 | 0.328 | 0.002 | 0.000 | 500 | 29.2 |
| 14.2 | 0.002 | 0.003 | 0.000 | 0.002 | 0.001 | 0.001 | 0.117 | 0.001 | 0.000 | 259 | 15 |
| 14.4 | 0.005 | 0.001 | 0.000 | 0.001 | 0.000 | 0.000 | 0.045 | 0.001 | 0.000 | 164 | 9.31 |
| 14.6 | 0.020 | 0.000 | 0.000 | 0.002 | 0.001 | 0.001 | 0.123 | 0.004 | 0.000 | 202 | 11.2 |
| 14.8 | 0.035 | 0.001 | 0.000 | 0.003 | 0.003 | 0.001 | 0.217 | 0.007 | 0.001 | 264 | 14.6 |
| 15.0 | 0.030 | 0.000 | 0.000 | 0.004 | 0.002 | 0.001 | 0.196 | 0.005 | 0.000 | 256 | 14.2 |
| 15.2 | 0.017 | 0.000 | 0.000 | 0.004 | 0.001 | 0.000 | 0.116 | 0.003 | 0.000 | 181 | 10.1 |
| 15.4 | 0.007 | 0.000 | 0.000 | 0.002 | 0.000 | 0.000 | 0.049 | 0.001 | 0.000 | 95.6 | 5.34 |
| 15.6 | 0.002 | 0.000 | 0.000 | 0.001 | 0.000 | 0.000 | 0.011 | 0.000 | 0.000 | 37.3 | 2.09 |
| 15.8 | 0.000 | 0.000 | 0.000 | 0.000 | 0.000 | 0.000 | 0.001 | 0.000 | 0.000 | 10.2 | 0.574 |

The peaks at 1.5 keV are below. A peak's place in LAK is the energy that has the same share of the electrons above it.

| Phase | Binding energy (eV) | In LAK (eV) | Height (b/eV per atom) | Made of |
| --- | --- | --- | --- | --- |
| Fe2SiSe4 | 0.4 ± <0.1 | 0.4 | 309 | Se p 49%, Fe d 48% |
| Fe2SiSe4 | 2.6 ± 0.1 | 2.7 | 540 | Se p 67%, Fe d 27% |
| Fe2SiSe4 | 4.1 ± 0.1 | 4.2 | 493 | Se p 47%, Fe d 45% |
| Fe2SiSe4 | 8.0 ± 0.1 | 8.1 | 228 | Se p 36%, Si s 34%, Se s 27% |
| Fe2SiSe4 | 13.6 ± <0.1 | 13.6 | 895 | Se s 98% |
| Fe2SiSe4 | 14.9 ± 0.1 | 15.0 | 271 | Se s 87% |

### FeSe2, a competing phase

In r²SCAN, on a 8×6×5 mesh, the highest filled level is at 6.7606 eV. The settings and the last cycles are below, and then, as a sample of VASP's projections, those of the highest filled band at the first k-point. The atoms are 2 Fe, 4 Se, in that order.

```
ENCUT = 500
ISMEAR = 0
SIGMA = 0.03
METAGGA = R2SCAN
LORBIT = 1
RWIGS = 1.32 1.2

       N       E                     dE             d eps       ncg     rms          rms(c)
DAV:  11    -0.902441425834E+02    0.21201E-04   -0.25273E-05  3776   0.166E-01    0.467E-02
DAV:  12    -0.902441418239E+02    0.75950E-06   -0.78815E-06  2896   0.120E-01
   1 F= -.90244142E+02 E0= -.90244142E+02  d E =-.404720E-13

band    28 # energy    6.39883712 # occ.  2.00000000
ion      s     py     pz     px    dxy    dyz    dz2    dxz  x2-y2  fy3x2   fxyz   fyz2    fz3   fxz2   fzx2    fx3    tot
    1  0.003  0.000  0.000  0.000  0.000  0.000  0.000  0.000  0.435  0.000  0.000  0.000  0.000  0.000  0.000  0.000  0.438
    2  0.003  0.000  0.000  0.000  0.000  0.000  0.000  0.000  0.435  0.000  0.000  0.000  0.000  0.000  0.000  0.000  0.438
    3  0.001  0.002  0.000  0.005  0.004  0.000  0.001  0.000  0.000  0.000  0.000  0.000  0.000  0.000  0.000  0.000  0.013
    4  0.001  0.002  0.000  0.005  0.004  0.000  0.001  0.000  0.000  0.000  0.000  0.000  0.000  0.000  0.000  0.000  0.013
    5  0.001  0.002  0.000  0.005  0.004  0.000  0.001  0.000  0.000  0.000  0.000  0.000  0.000  0.000  0.000  0.000  0.013
    6  0.001  0.002  0.000  0.005  0.004  0.000  0.001  0.000  0.000  0.000  0.000  0.000  0.000  0.000  0.000  0.000  0.013
tot    0.010  0.007  0.000  0.020  0.015  0.000  0.004  0.000  0.870  0.001  0.000  0.002  0.000  0.000  0.000  0.000  0.928
```

In LAK, on a 8×6×5 mesh, the highest filled level is at 6.9608 eV. The settings and the last cycles are below, and then, as a sample of VASP's projections, those of the highest filled band at the first k-point. The atoms are 2 Fe, 4 Se, in that order.

```
ENCUT = 500
ISMEAR = 0
SIGMA = 0.03
METAGGA = LAK
LORBIT = 1
RWIGS = 1.32 1.2

       N       E                     dE             d eps       ncg     rms          rms(c)
DAV:  15     0.630114804894E+02   -0.10666E-04   -0.22959E-06  2856   0.550E-02    0.217E-03
DAV:  16     0.630114816639E+02    0.11745E-05   -0.14515E-06  2856   0.372E-02
   1 F= 0.63011482E+02 E0= 0.63011482E+02  d E =-.867334E-28

band    28 # energy    6.69897313 # occ.  2.00000000
ion      s     py     pz     px    dxy    dyz    dz2    dxz  x2-y2  fy3x2   fxyz   fyz2    fz3   fxz2   fzx2    fx3    tot
    1  0.002  0.000  0.000  0.000  0.007  0.000  0.000  0.000  0.428  0.000  0.000  0.000  0.000  0.000  0.000  0.000  0.437
    2  0.002  0.000  0.000  0.000  0.007  0.000  0.000  0.000  0.428  0.000  0.000  0.000  0.000  0.000  0.000  0.000  0.437
    3  0.000  0.003  0.000  0.006  0.003  0.000  0.001  0.000  0.000  0.000  0.000  0.000  0.000  0.000  0.000  0.000  0.014
    4  0.000  0.003  0.000  0.006  0.003  0.000  0.001  0.000  0.000  0.000  0.000  0.000  0.000  0.000  0.000  0.000  0.014
    5  0.000  0.003  0.000  0.006  0.003  0.000  0.001  0.000  0.000  0.000  0.000  0.000  0.000  0.000  0.000  0.000  0.014
    6  0.000  0.003  0.000  0.006  0.003  0.000  0.001  0.000  0.000  0.000  0.000  0.000  0.000  0.000  0.000  0.000  0.014
tot    0.005  0.012  0.000  0.023  0.028  0.000  0.003  0.000  0.856  0.001  0.000  0.001  0.000  0.000  0.000  0.000  0.930
```

The filled states of r²SCAN, per eV and atom, summed from VASP's projections with a Gaussian of standard deviation 0.15 eV, and the two spectra in barns per eV and atom, are below. Rows with next to no filled states are left out.

| Binding energy (eV) | Fe s | Fe p | Fe d | Fe f | Se s | Se p | Se d | Se f | At 1.5 keV | At 6 keV |
| --- | --- | --- | --- | --- | --- | --- | --- | --- | --- | --- |
| -0.2 | 0.000 | 0.000 | 0.005 | 0.000 | 0.000 | 0.002 | 0.000 | 0.000 | 31.2 | 0.418 |
| 0.0 | 0.000 | 0.004 | 0.072 | 0.000 | 0.000 | 0.019 | 0.001 | 0.000 | 108 | 1.33 |
| 0.2 | 0.002 | 0.015 | 0.360 | 0.002 | 0.001 | 0.065 | 0.006 | 0.001 | 257 | 2.81 |
| 0.4 | 0.004 | 0.022 | 0.846 | 0.002 | 0.002 | 0.094 | 0.013 | 0.003 | 446 | 4.31 |
| 0.6 | 0.007 | 0.019 | 1.391 | 0.002 | 0.003 | 0.091 | 0.021 | 0.005 | 602 | 5.26 |
| 0.8 | 0.007 | 0.016 | 1.574 | 0.002 | 0.003 | 0.093 | 0.028 | 0.005 | 652 | 5.54 |
| 1.0 | 0.006 | 0.013 | 1.213 | 0.001 | 0.003 | 0.088 | 0.025 | 0.004 | 599 | 5.48 |
| 1.2 | 0.006 | 0.011 | 0.874 | 0.001 | 0.004 | 0.111 | 0.020 | 0.003 | 517 | 5.6 |
| 1.4 | 0.005 | 0.015 | 0.726 | 0.002 | 0.006 | 0.154 | 0.019 | 0.003 | 436 | 5.61 |
| 1.6 | 0.003 | 0.014 | 0.441 | 0.002 | 0.005 | 0.128 | 0.012 | 0.002 | 331 | 4.9 |
| 1.8 | 0.002 | 0.009 | 0.159 | 0.001 | 0.002 | 0.081 | 0.005 | 0.001 | 235 | 4.07 |
| 2.0 | 0.002 | 0.012 | 0.096 | 0.002 | 0.002 | 0.098 | 0.004 | 0.001 | 216 | 4.41 |
| 2.2 | 0.002 | 0.023 | 0.115 | 0.003 | 0.002 | 0.172 | 0.005 | 0.001 | 279 | 6.17 |
| 2.4 | 0.004 | 0.037 | 0.140 | 0.004 | 0.003 | 0.257 | 0.007 | 0.001 | 375 | 8.53 |
| 2.6 | 0.006 | 0.046 | 0.172 | 0.004 | 0.004 | 0.325 | 0.008 | 0.001 | 458 | 10.5 |
| 2.8 | 0.008 | 0.045 | 0.189 | 0.004 | 0.005 | 0.347 | 0.009 | 0.001 | 504 | 11.6 |
| 3.0 | 0.009 | 0.038 | 0.215 | 0.004 | 0.006 | 0.352 | 0.009 | 0.001 | 521 | 11.9 |
| 3.2 | 0.010 | 0.028 | 0.232 | 0.003 | 0.006 | 0.324 | 0.008 | 0.001 | 532 | 12.1 |
| 3.4 | 0.012 | 0.026 | 0.268 | 0.003 | 0.007 | 0.368 | 0.009 | 0.001 | 557 | 12.7 |
| 3.6 | 0.014 | 0.030 | 0.252 | 0.003 | 0.009 | 0.398 | 0.009 | 0.001 | 572 | 13.2 |
| 3.8 | 0.012 | 0.030 | 0.222 | 0.003 | 0.009 | 0.387 | 0.009 | 0.001 | 543 | 12.7 |
| 4.0 | 0.010 | 0.027 | 0.167 | 0.002 | 0.008 | 0.315 | 0.007 | 0.001 | 471 | 11.2 |
| 4.2 | 0.012 | 0.027 | 0.109 | 0.002 | 0.007 | 0.263 | 0.006 | 0.000 | 388 | 9.45 |
| 4.4 | 0.012 | 0.021 | 0.076 | 0.002 | 0.008 | 0.211 | 0.005 | 0.000 | 312 | 7.83 |
| 4.6 | 0.008 | 0.013 | 0.051 | 0.001 | 0.007 | 0.145 | 0.003 | 0.000 | 270 | 6.97 |
| 4.8 | 0.015 | 0.015 | 0.057 | 0.001 | 0.010 | 0.183 | 0.004 | 0.000 | 282 | 7.47 |
| 5.0 | 0.021 | 0.019 | 0.070 | 0.002 | 0.015 | 0.242 | 0.005 | 0.000 | 304 | 8.2 |
| 5.2 | 0.016 | 0.015 | 0.055 | 0.002 | 0.015 | 0.208 | 0.004 | 0.000 | 280 | 7.62 |
| 5.4 | 0.010 | 0.008 | 0.029 | 0.001 | 0.009 | 0.126 | 0.002 | 0.000 | 232 | 6.41 |
| 5.6 | 0.016 | 0.008 | 0.030 | 0.001 | 0.010 | 0.133 | 0.002 | 0.000 | 220 | 6.16 |
| 5.8 | 0.023 | 0.012 | 0.038 | 0.001 | 0.012 | 0.172 | 0.002 | 0.000 | 243 | 6.85 |
| 6.0 | 0.025 | 0.012 | 0.035 | 0.001 | 0.010 | 0.175 | 0.003 | 0.000 | 278 | 7.84 |
| 6.2 | 0.032 | 0.014 | 0.040 | 0.001 | 0.012 | 0.214 | 0.003 | 0.000 | 327 | 9.25 |
| 6.4 | 0.043 | 0.019 | 0.048 | 0.001 | 0.015 | 0.284 | 0.003 | 0.000 | 372 | 10.5 |
| 6.6 | 0.042 | 0.018 | 0.042 | 0.001 | 0.013 | 0.274 | 0.003 | 0.000 | 370 | 10.5 |
| 6.8 | 0.036 | 0.017 | 0.030 | 0.000 | 0.008 | 0.235 | 0.002 | 0.000 | 314 | 8.83 |
| 7.0 | 0.025 | 0.012 | 0.018 | 0.000 | 0.004 | 0.159 | 0.001 | 0.000 | 222 | 6.22 |
| 7.2 | 0.013 | 0.005 | 0.008 | 0.000 | 0.001 | 0.075 | 0.000 | 0.000 | 126 | 3.51 |
| 7.4 | 0.004 | 0.001 | 0.002 | 0.000 | 0.000 | 0.023 | 0.000 | 0.000 | 54.2 | 1.52 |
| 7.6 | 0.001 | 0.000 | 0.000 | 0.000 | 0.000 | 0.003 | 0.000 | 0.000 | 16.8 | 0.471 |
| 12.2 | 0.000 | 0.000 | 0.000 | 0.000 | 0.001 | 0.000 | 0.000 | 0.000 | 19.7 | 1.14 |
| 12.4 | 0.000 | 0.001 | 0.001 | 0.000 | 0.019 | 0.000 | 0.000 | 0.000 | 82.9 | 4.78 |
| 12.6 | 0.001 | 0.004 | 0.005 | 0.001 | 0.125 | 0.001 | 0.000 | 0.000 | 225 | 13 |
| 12.8 | 0.003 | 0.009 | 0.015 | 0.001 | 0.323 | 0.005 | 0.001 | 0.000 | 418 | 24.1 |
| 13.0 | 0.007 | 0.014 | 0.020 | 0.002 | 0.470 | 0.009 | 0.001 | 0.000 | 561 | 32.2 |
| 13.2 | 0.007 | 0.017 | 0.014 | 0.002 | 0.450 | 0.009 | 0.001 | 0.000 | 581 | 33.4 |
| 13.4 | 0.009 | 0.015 | 0.010 | 0.002 | 0.372 | 0.008 | 0.001 | 0.000 | 495 | 28.4 |
| 13.6 | 0.010 | 0.008 | 0.007 | 0.001 | 0.245 | 0.006 | 0.001 | 0.000 | 359 | 20.6 |
| 13.8 | 0.009 | 0.003 | 0.004 | 0.000 | 0.144 | 0.004 | 0.001 | 0.000 | 226 | 13 |
| 14.0 | 0.005 | 0.001 | 0.002 | 0.000 | 0.066 | 0.002 | 0.000 | 0.000 | 127 | 7.3 |
| 14.2 | 0.002 | 0.000 | 0.001 | 0.000 | 0.030 | 0.001 | 0.000 | 0.000 | 90.4 | 5.2 |
| 14.4 | 0.001 | 0.001 | 0.002 | 0.000 | 0.051 | 0.001 | 0.000 | 0.000 | 145 | 8.35 |
| 14.6 | 0.001 | 0.004 | 0.007 | 0.000 | 0.197 | 0.004 | 0.000 | 0.000 | 285 | 16.4 |
| 14.8 | 0.003 | 0.009 | 0.011 | 0.001 | 0.378 | 0.008 | 0.001 | 0.000 | 418 | 24.1 |
| 15.0 | 0.004 | 0.011 | 0.007 | 0.001 | 0.351 | 0.008 | 0.001 | 0.000 | 449 | 25.9 |
| 15.2 | 0.006 | 0.009 | 0.003 | 0.001 | 0.285 | 0.006 | 0.001 | 0.000 | 392 | 22.6 |
| 15.4 | 0.007 | 0.006 | 0.002 | 0.001 | 0.210 | 0.005 | 0.000 | 0.000 | 310 | 17.9 |
| 15.6 | 0.008 | 0.004 | 0.001 | 0.000 | 0.163 | 0.004 | 0.000 | 0.000 | 239 | 13.8 |
| 15.8 | 0.007 | 0.003 | 0.001 | 0.000 | 0.123 | 0.003 | 0.000 | 0.000 | 187 | 10.8 |
| 16.0 | 0.007 | 0.002 | 0.000 | 0.000 | 0.103 | 0.002 | 0.000 | 0.000 | 154 | 8.92 |
| 16.2 | 0.008 | 0.002 | 0.000 | 0.000 | 0.099 | 0.002 | 0.000 | 0.000 | 128 | 7.41 |
| 16.4 | 0.005 | 0.001 | 0.000 | 0.000 | 0.063 | 0.001 | 0.000 | 0.000 | 97.5 | 5.67 |
| 16.6 | 0.005 | 0.000 | 0.000 | 0.000 | 0.049 | 0.000 | 0.000 | 0.000 | 66.8 | 3.9 |
| 16.8 | 0.002 | 0.000 | 0.000 | 0.000 | 0.024 | 0.000 | 0.000 | 0.000 | 38.2 | 2.23 |
| 17.0 | 0.000 | 0.000 | 0.000 | 0.000 | 0.005 | 0.000 | 0.000 | 0.000 | 15.8 | 0.922 |

The peaks at 1.5 keV are below. A peak's place in LAK is the energy that has the same share of the electrons above it.

| Phase | Binding energy (eV) | In LAK (eV) | Height (b/eV per atom) | Made of |
| --- | --- | --- | --- | --- |
| FeSe2 | 0.8 ± <0.1 | 0.8 | 652 | Fe d 80%, Se p 16% |
| FeSe2 | 3.6 ± 0.1 | 3.5 | 572 | Se p 76%, Fe d 16% |
| FeSe2 | 6.5 ± 0.1 | 6.4 | 378 | Se p 79% |
| FeSe2 | 13.1 ± 0.2 | 12.9 | 587 | Se s 95% |
| FeSe2 | 15.0 ± 0.1 | 14.9 | 449 | Se s 95% |

### SiF4, a competing phase

In r²SCAN, on a 7×7×7 mesh, the highest filled level is at -3.8108 eV. The settings and the last cycles are below, and then, as a sample of VASP's projections, those of the highest filled band at the first k-point. The atoms are 4 F, 1 Si, in that order.

```
ENCUT = 500
ISMEAR = 0
SIGMA = 0.03
METAGGA = R2SCAN
LORBIT = 1
RWIGS = 0.85 1.11

       N       E                     dE             d eps       ncg     rms          rms(c)
DAV:   5    -0.380419594539E+02   -0.87742E-05   -0.11165E-04  1464   0.876E-02    0.465E-02
DAV:   6    -0.380419639887E+02   -0.45348E-05   -0.75825E-06   992   0.340E-02
   1 F= -.38041964E+02 E0= -.38041964E+02  d E =-.468127E-15

band    16 # energy   -4.62853703 # occ.  2.00000000
ion      s     py     pz     px    dxy    dyz    dz2    dxz  x2-y2    tot
    1  0.000  0.048  0.000  0.048  0.000  0.000  0.000  0.000  0.000  0.095
    2  0.000  0.048  0.191  0.048  0.000  0.000  0.000  0.000  0.000  0.286
    3  0.000  0.048  0.000  0.048  0.000  0.000  0.000  0.000  0.000  0.095
    4  0.000  0.048  0.191  0.048  0.000  0.000  0.000  0.000  0.000  0.287
    5  0.000  0.000  0.000  0.000  0.000  0.000  0.000  0.000  0.000  0.000
tot    0.000  0.191  0.382  0.191  0.000  0.000  0.000  0.000  0.000  0.764
```

In LAK, on a 7×7×7 mesh, the highest filled level is at -3.8387 eV. The settings and the last cycles are below, and then, as a sample of VASP's projections, those of the highest filled band at the first k-point. The atoms are 4 F, 1 Si, in that order.

```
ENCUT = 500
ISMEAR = 0
SIGMA = 0.03
METAGGA = LAK
LORBIT = 1
RWIGS = 0.85 1.11

       N       E                     dE             d eps       ncg     rms          rms(c)
DAV:   6    -0.267902789679E+02   -0.27652E-04   -0.31907E-05  1224   0.698E-02    0.164E-02
DAV:   7    -0.267902816739E+02   -0.27060E-05   -0.50805E-06   840   0.377E-02
   1 F= -.26790282E+02 E0= -.26790282E+02  d E =-.218865E-33

band    16 # energy   -4.67927232 # occ.  2.00000000
ion      s     py     pz     px    dxy    dyz    dz2    dxz  x2-y2    tot
    1  0.001  0.091  0.001  0.092  0.000  0.000  0.000  0.000  0.000  0.186
    2  0.000  0.105  0.000  0.105  0.000  0.000  0.000  0.000  0.000  0.210
    3  0.001  0.092  0.001  0.091  0.000  0.000  0.000  0.000  0.000  0.186
    4  0.000  0.106  0.000  0.106  0.000  0.000  0.000  0.000  0.000  0.212
    5  0.000  0.000  0.000  0.000  0.000  0.022  0.000  0.022  0.000  0.044
tot    0.003  0.394  0.001  0.394  0.001  0.022  0.000  0.022  0.000  0.837
```

The filled states of r²SCAN, per eV and atom, summed from VASP's projections with a Gaussian of standard deviation 0.15 eV, and the two spectra in barns per eV and atom, are below. Rows with next to no filled states are left out.

| Binding energy (eV) | F s | F p | Si s | Si p | Si d | At 1.5 keV | At 6 keV |
| --- | --- | --- | --- | --- | --- | --- | --- |
| -0.4 | 0.000 | 0.003 | 0.000 | 0.000 | 0.000 | 10.1 | 0.0545 |
| -0.2 | 0.000 | 0.089 | 0.000 | 0.000 | 0.000 | 41.6 | 0.226 |
| 0.0 | 0.000 | 0.619 | 0.000 | 0.000 | 0.001 | 106 | 0.574 |
| 0.2 | 0.000 | 1.463 | 0.000 | 0.000 | 0.003 | 171 | 0.931 |
| 0.4 | 0.000 | 1.545 | 0.000 | 0.000 | 0.004 | 187 | 1.02 |
| 0.6 | 0.000 | 0.884 | 0.000 | 0.000 | 0.006 | 159 | 0.894 |
| 0.8 | 0.002 | 0.705 | 0.000 | 0.002 | 0.026 | 151 | 0.895 |
| 1.0 | 0.005 | 1.267 | 0.001 | 0.005 | 0.064 | 179 | 1.1 |
| 1.2 | 0.005 | 1.380 | 0.002 | 0.008 | 0.069 | 206 | 1.26 |
| 1.4 | 0.004 | 1.449 | 0.001 | 0.009 | 0.069 | 207 | 1.25 |
| 1.6 | 0.004 | 1.260 | 0.001 | 0.008 | 0.059 | 180 | 1.09 |
| 1.8 | 0.003 | 0.842 | 0.001 | 0.006 | 0.039 | 132 | 0.798 |
| 2.0 | 0.001 | 0.457 | 0.000 | 0.003 | 0.021 | 79.4 | 0.483 |
| 2.2 | 0.000 | 0.164 | 0.000 | 0.001 | 0.008 | 44.1 | 0.287 |
| 2.4 | 0.001 | 0.062 | 0.000 | 0.006 | 0.002 | 44.1 | 0.362 |
| 2.6 | 0.009 | 0.320 | 0.000 | 0.048 | 0.011 | 82.3 | 0.745 |
| 2.8 | 0.020 | 0.663 | 0.001 | 0.101 | 0.021 | 130 | 1.2 |
| 3.0 | 0.020 | 0.674 | 0.002 | 0.107 | 0.018 | 159 | 1.48 |
| 3.2 | 0.022 | 0.722 | 0.002 | 0.120 | 0.015 | 172 | 1.6 |
| 3.4 | 0.024 | 0.787 | 0.002 | 0.137 | 0.012 | 167 | 1.55 |
| 3.6 | 0.020 | 0.639 | 0.001 | 0.115 | 0.008 | 130 | 1.2 |
| 3.8 | 0.006 | 0.195 | 0.000 | 0.036 | 0.002 | 69.3 | 0.638 |
| 4.0 | 0.000 | 0.014 | 0.000 | 0.003 | 0.000 | 23.3 | 0.216 |
| 4.4 | 0.000 | 0.001 | 0.000 | 0.000 | 0.000 | 11.7 | 0.255 |
| 4.6 | 0.002 | 0.020 | 0.007 | 0.000 | 0.000 | 49.4 | 1.11 |
| 4.8 | 0.018 | 0.157 | 0.056 | 0.001 | 0.000 | 131 | 2.95 |
| 5.0 | 0.053 | 0.444 | 0.160 | 0.002 | 0.000 | 209 | 4.68 |
| 5.2 | 0.047 | 0.378 | 0.138 | 0.002 | 0.000 | 197 | 4.41 |
| 5.4 | 0.013 | 0.103 | 0.038 | 0.000 | 0.000 | 110 | 2.47 |
| 5.6 | 0.001 | 0.009 | 0.003 | 0.000 | 0.000 | 36.7 | 0.824 |
| 21.2 | 0.034 | 0.001 | 0.000 | 0.002 | 0.001 | 484 | 10.2 |
| 21.4 | 0.631 | 0.011 | 0.000 | 0.032 | 0.018 | 1420 | 29.9 |
| 21.6 | 2.298 | 0.040 | 0.001 | 0.117 | 0.065 | 2280 | 48.1 |
| 21.8 | 1.665 | 0.029 | 0.001 | 0.085 | 0.047 | 2030 | 42.9 |
| 22.0 | 0.242 | 0.004 | 0.000 | 0.012 | 0.007 | 1060 | 22.5 |
| 22.2 | 0.063 | 0.002 | 0.007 | 0.000 | 0.000 | 546 | 11.7 |
| 22.4 | 0.420 | 0.012 | 0.049 | 0.000 | 0.000 | 649 | 14.1 |
| 22.6 | 0.720 | 0.021 | 0.084 | 0.000 | 0.000 | 756 | 16.5 |
| 22.8 | 0.285 | 0.008 | 0.033 | 0.000 | 0.000 | 524 | 11.4 |
| 23.0 | 0.027 | 0.001 | 0.003 | 0.000 | 0.000 | 206 | 4.49 |
| 23.2 | 0.001 | 0.000 | 0.000 | 0.000 | 0.000 | 45.8 | 0.999 |

The peaks at 1.5 keV are below. A peak's place in LAK is the energy that has the same share of the electrons above it.

| Phase | Binding energy (eV) | In LAK (eV) | Height (b/eV per atom) | Made of |
| --- | --- | --- | --- | --- |
| SiF4 | 0.3 ± <0.1 | 0.3 | 187 | F p 100% |
| SiF4 | 1.3 ± <0.1 | 1.3 | 210 | F p 95% |
| SiF4 | 3.3 ± 0.1 | 3.4 | 173 | F p 61%, F s 20%, Si p 18% |
| SiF4 | 5.1 ± 0.1 | 5.2 | 216 | Si s 50%, F s 28%, F p 22% |
| SiF4 | 21.7 ± 0.7 | 22.4 | 2320 | F s 99% |
| SiF4 | 22.6 ± 0.6 | 23.2 | 756 | F s 93% |

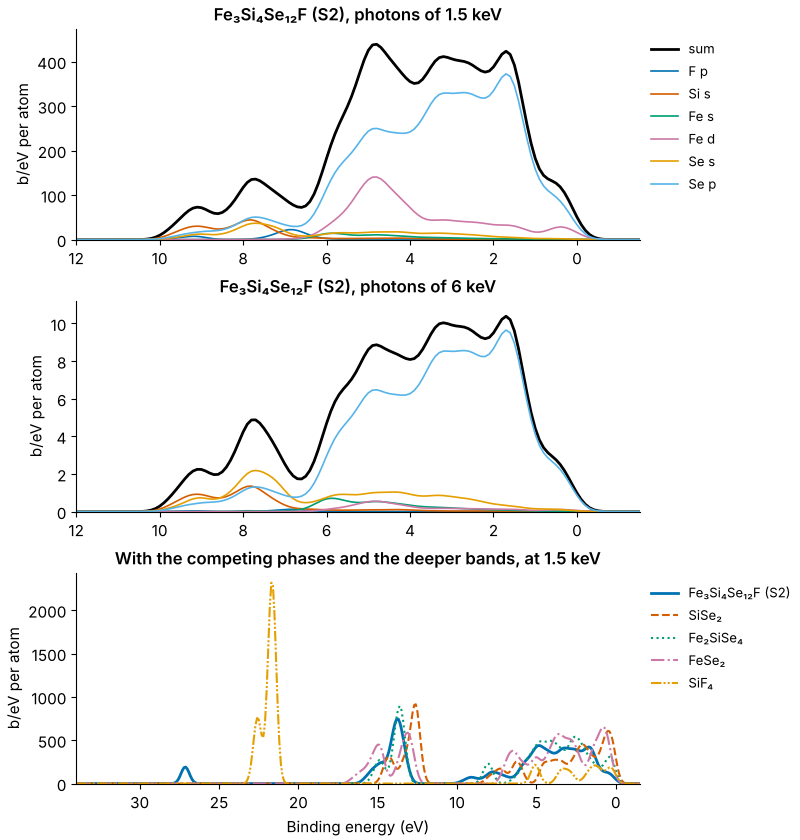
The valence photoemission of Fe3Si4Se12F (S2) in r²SCAN without spin–orbit coupling, by orbital at two photon energies, and beside its competing phases. Each crystal's energies are counted from its own valence top, or Fermi level if it has no gap, and lines are drawn 0.6 eV wide. The first two panels are scaled to the upper band, so a deeper peak may run off them.

### Wall times

Each is the whole time from the start to the converged result. Like runs can differ several times over from one machine to another.

```
VASP, r²SCAN, valence states, Fe3Si4Se12F (S2), 40 atoms, 500 eV, 11×3×2 k-points: 44.1 min on 60 virtual CPU cores (Intel(R) Xeon(R) Processor)
VASP, LAK, valence states, Fe3Si4Se12F (S2), 40 atoms, 500 eV, 11×3×2 k-points: 32.7 min on 60 virtual CPU cores (Intel(R) Xeon(R) Processor)
VASP, r²SCAN, valence states, SiSe2, 12 atoms, 500 eV, 5×5×4 k-points: 1.3 min on 16 virtual CPU cores (AMD EPYC)
VASP, LAK, valence states, SiSe2, 12 atoms, 500 eV, 5×5×4 k-points: 1.5 min on 16 virtual CPU cores (AMD EPYC)
VASP, r²SCAN, valence states, Fe2SiSe4, 28 atoms, 500 eV, 5×4×2 k-points: 17.5 min on 16 virtual CPU cores (AMD EPYC)
VASP, LAK, valence states, Fe2SiSe4, 28 atoms, 500 eV, 5×4×2 k-points: 26.6 min on 16 virtual CPU cores (AMD EPYC)
VASP, r²SCAN, valence states, FeSe2, 6 atoms, 500 eV, 8×6×5 k-points: 0.85 min on 16 virtual CPU cores (AMD EPYC)
VASP, LAK, valence states, FeSe2, 6 atoms, 500 eV, 8×6×5 k-points: 1.5 min on 16 virtual CPU cores (AMD EPYC)
VASP, r²SCAN, valence states, SiF4, 5 atoms, 500 eV, 7×7×7 k-points: 0.23 min on 16 virtual CPU cores (AMD EPYC)
VASP, LAK, valence states, SiF4, 5 atoms, 500 eV, 7×7×7 k-points: 0.18 min on 16 virtual CPU cores (AMD EPYC)
```
